# Simulated properties of V2CrGeF20, polymorph F3

The nominal charges in V2CrGeF20 are V +5, Cr +6, Ge +4 and F -1. A structure search gave the polymorphs and their orderings their names. “The learned potential” is the interatomic potential of that search. Our DFT code, like VASP, is a plane-wave DFT code. r²SCAN+EpsX is a hybrid whose share of exact exchange is set by the crystal's calculated ε∞. These logs supplement a report on the compound, whose other calculations supply the inputs that aren't derived here.

F3-8, an ordering of polymorph F3, as relaxed in r²SCAN+rVV10 with no U, in fractional coordinates:
P1; a 5.393, b 10.517, c 12.740, α 107.5, β 102.2, γ 90.0
V 0.156 0.972 0.286
V 0.950 0.581 0.878
V 0.907 0.051 0.787
V 0.305 0.402 0.583
Cr 0.493 0.979 0.959
Cr 0.107 0.416 0.194
Ge 0.738 0.184 0.451
Ge 0.531 0.503 0.041
F 0.552 0.111 0.078
F 0.723 0.476 0.930
F 0.230 0.475 0.930
F 0.743 0.892 0.000
F 0.286 0.892 0.000
F 0.539 0.671 0.055
F 0.723 0.332 0.418
F 0.367 0.385 0.715
F 0.081 0.515 0.601
F 0.443 0.117 0.342
F 0.757 0.039 0.487
F 0.550 0.514 0.603
F 0.021 0.676 0.017
F 0.227 0.977 0.425
F 0.692 0.660 0.834
F 0.368 0.862 0.240
F 0.892 0.439 0.762
F 0.900 0.861 0.241
F 0.163 0.659 0.833
F 0.925 0.116 0.342
F 0.344 0.530 0.152
F 0.424 0.884 0.821
F 0.214 0.080 0.910
F 0.167 0.547 0.313
F 0.522 0.334 0.021
F 0.722 0.081 0.910
F 0.704 0.562 0.387
F 0.702 0.691 0.377
F 0.545 0.255 0.558
F 0.234 0.353 0.437
F 0.101 0.041 0.177
F 0.040 0.255 0.558
F 0.928 0.223 0.828
F 0.829 0.530 0.151
F 0.624 0.028 0.693
F 0.038 0.336 0.054
F 0.910 0.888 0.794
F 0.354 0.326 0.229
F 0.096 0.028 0.693
F 0.895 0.326 0.229
V has 6 F at 1.69–2.02 Å; Cr has 6 F at 1.68–2.01 Å; Ge has 6 F at 1.72–1.88 Å.
By those neighbours, no two V share an anion; no two Cr share an anion; no two Ge share an anion. All the bonds between cations and anions together form isolated groups and chains.

F3-3, an ordering of polymorph F3, as relaxed in r²SCAN+rVV10 with no U, in fractional coordinates:
P1; a 5.395, b 10.457, c 12.736, α 107.5, β 102.2, γ 90.0
V 0.533 0.025 0.041
V 0.912 0.580 0.802
V 0.119 0.949 0.214
V 0.720 0.600 0.417
Cr 0.868 0.025 0.713
Cr 0.073 0.423 0.123
Ge 0.287 0.818 0.551
Ge 0.490 0.493 0.959
F 0.469 0.890 0.919
F 0.789 0.524 0.071
F 0.303 0.525 0.071
F 0.749 0.108 0.000
F 0.280 0.110 0.000
F 0.484 0.325 0.947
F 0.301 0.666 0.579
F 0.652 0.621 0.285
F 0.477 0.488 0.397
F 0.102 0.882 0.661
F 0.271 0.966 0.518
F 0.945 0.488 0.396
F 0.005 0.326 0.987
F 0.800 0.018 0.576
F 0.868 0.342 0.170
F 0.120 0.140 0.758
F 0.128 0.563 0.236
F 0.662 0.140 0.758
F 0.327 0.344 0.170
F 0.582 0.882 0.661
F 0.189 0.464 0.850
F 0.603 0.121 0.181
F 0.307 0.921 0.091
F 0.856 0.442 0.684
F 0.498 0.663 0.974
F 0.807 0.920 0.091
F 0.316 0.430 0.608
F 0.326 0.302 0.623
F 0.986 0.750 0.443
F 0.794 0.647 0.562
F 0.923 0.961 0.822
F 0.481 0.750 0.443
F 0.096 0.776 0.170
F 0.679 0.464 0.849
F 0.929 0.971 0.308
F 0.980 0.664 0.944
F 0.116 0.111 0.206
F 0.131 0.667 0.768
F 0.401 0.970 0.309
F 0.658 0.664 0.765
V has 6 F at 1.69–2.03 Å; Cr has 6 F at 1.69–2.00 Å; Ge has 6 F at 1.72–1.87 Å.
By those neighbours, the V polyhedra share corners with one another and form isolated groups and chains; no two Cr share an anion; no two Ge share an anion. All the bonds between cations and anions together form isolated groups and chains.

F3-1, one ordering of polymorph F3, as relaxed in r²SCAN+rVV10 with no U, in fractional coordinates:
P1; a 5.394, b 10.475, c 12.700, α 107.3, β 102.2, γ 90.0
V 0.870 0.026 0.715
V 0.532 0.025 0.041
V 0.912 0.582 0.803
V 0.118 0.949 0.214
Cr 0.073 0.423 0.124
Cr 0.722 0.603 0.417
Ge 0.287 0.816 0.549
Ge 0.490 0.495 0.960
F 0.469 0.891 0.918
F 0.789 0.525 0.072
F 0.304 0.525 0.072
F 0.747 0.109 0.000
F 0.279 0.111 0.000
F 0.483 0.326 0.947
F 0.302 0.666 0.580
F 0.656 0.619 0.286
F 0.483 0.486 0.397
F 0.100 0.881 0.658
F 0.271 0.964 0.516
F 0.940 0.486 0.397
F 0.004 0.327 0.987
F 0.801 0.022 0.576
F 0.867 0.342 0.171
F 0.128 0.137 0.761
F 0.130 0.562 0.238
F 0.659 0.137 0.761
F 0.327 0.342 0.171
F 0.584 0.881 0.658
F 0.190 0.466 0.850
F 0.602 0.120 0.182
F 0.305 0.921 0.091
F 0.855 0.444 0.684
F 0.498 0.663 0.976
F 0.806 0.920 0.091
F 0.316 0.432 0.607
F 0.325 0.303 0.620
F 0.988 0.748 0.441
F 0.793 0.649 0.560
F 0.923 0.956 0.823
F 0.478 0.747 0.441
F 0.096 0.777 0.171
F 0.680 0.466 0.850
F 0.928 0.971 0.308
F 0.981 0.665 0.945
F 0.114 0.111 0.206
F 0.130 0.667 0.768
F 0.400 0.970 0.309
F 0.658 0.666 0.766
V has 6 F at 1.69–2.03 Å; Cr has 6 F at 1.69–2.00 Å; Ge has 6 F at 1.72–1.87 Å.
By those neighbours, the V polyhedra share corners with one another and form isolated groups and chains; no two Cr share an anion; no two Ge share an anion. All the bonds between cations and anions together form isolated groups and chains.

A calculation below may use another cell or other axes, or relax the structure again.

## Magnetism of V2CrGeF20, polymorph F3

These runs look for the magnetic ground state. They fix a Hubbard U, try several fillings of the open shells, and go on to compare spin orders where there are any to compare.

Starting structure, polymorph F3 (state F3-1), as r²SCAN+rVV10 relaxed it
atoms  volume (Å³ an atom)
48     13.915

Our DFT code, linear response in r²SCAN+U, polymorph F3, in a first state, with U in = Cr 4.0 eV, cell repeated 2×1×1
Crystal: 96 atoms, lattice volume = 1335.828 Å³
Cr (atom 44 and its equivalents): n₀ = 3.8629, χ₀ = -0.4645 eV⁻¹, χ = -0.1311 eV⁻¹, U = 5.475 eV
Cr (atom 45 and its equivalents): n₀ = 3.8608, χ₀ = -0.4686 eV⁻¹, χ = -0.1313 eV⁻¹, U = 5.483 eV

Our DFT code, linear response in r²SCAN+U, polymorph F3, in the lowest state of the search below, with U in = Cr 5.48 eV, cell repeated 2×1×1
Crystal: 96 atoms, lattice volume = 1335.828 Å³
Cr (atom 44 and its equivalents): n₀ = 3.8310, χ₀ = -0.4546 eV⁻¹, χ = -0.1294 eV⁻¹, U = 5.530 eV
Cr (atom 45 and its equivalents): n₀ = 3.8290, χ₀ = -0.4585 eV⁻¹, χ = -0.1297 eV⁻¹, U = 5.530 eV

U by element, polymorph F3. The U used comes from the state before the last search, as the mean over that element's sites, and the last column is how far it moves when recalculated in that search's lowest state
element  U used (eV)  from             change (eV)
Cr       5.48         linear response  0.05

Occupation-matrix control in r²SCAN+U, polymorph F3, Cr with 1 electrons: 5 of 5 starts converged (the shell has 5 high-spin fillings), and the lowest 5 are listed
start            above lowest (eV an ion)  gap (eV)  moments (μB)
↑ xy, ↓ none     0.0000                    1.09      F |m| 0.00 to 0.12 Cr +1.04,+1.04
↑ z2, ↓ none     0.0000                    1.09      F |m| 0.00 to 0.12 Cr +1.04,+1.04
↑ yz, ↓ none     0.3858                    0.89      Cr +1.02,+1.02
↑ xz, ↓ none     0.3858                    0.90      Cr +1.02,+1.02
↑ x2-y2, ↓ none  0.3859                    0.91      Cr +1.02,+1.02

Our DFT code, U-ramping in r²SCAN+U, polymorph F3 (some columns)
ramp step   1: up U = 0.0000 eV  F+E_penalty+E_count = -59438.09427390 eV  (n_scf = 26, accepted)
ramp step   2: up U = 0.2500 eV  F+E_penalty+E_count = -59437.59174812 eV  (n_scf = 11, accepted)
ramp step   3: up U = 0.5000 eV  F+E_penalty+E_count = -59437.09001076 eV  (n_scf = 11, accepted)
ramp step   4: up U = 1.0000 eV  F+E_penalty+E_count = -59436.08896568 eV  (n_scf = 12, accepted)
ramp step   5: up U = 1.5000 eV  F+E_penalty+E_count = -59435.09128248 eV  (n_scf = 12, accepted)
ramp step   6: up U = 2.2500 eV  F+E_penalty+E_count = -59433.60144047 eV  (n_scf = 13, accepted)
ramp step   7: up U = 3.0000 eV  F+E_penalty+E_count = -59432.12025958 eV  (n_scf = 14, accepted)
ramp step   8: up U = 3.7500 eV  F+E_penalty+E_count = -59430.64866558 eV  (n_scf = 14, accepted)
ramp step   9: up U = 4.5000 eV  F+E_penalty+E_count = -59429.18790910 eV  (n_scf = 16, accepted)
ramp step  10: up U = 5.2500 eV  F+E_penalty+E_count = -59427.73975360 eV  (n_scf = 17, accepted)
ramp step  11: up U = 5.4800 eV  F+E_penalty+E_count = -59427.29854911 eV  (n_scf = 15, accepted)

The routes to the ground state at that U, polymorph F3. Each is named for its start, which the run is free to leave. The fillings tried have the nominal charge's count of electrons, or one within an electron of it. Where none of them beat the state that the search began with, an element's lowest filling is that state's
route                          E (eV)        gap (eV)  moments (μB)
lowest of all                  -59427.29895  1.103     F |m| 0.00 to 0.12 Cr +1.04,-1.05
each element's lowest filling  -59427.29855  1.083     F |m| 0.00 to 0.12 Cr +1.04,+1.05
Our code's search              -59427.29895  1.103     F |m| 0.00 to 0.12 Cr +1.04,-1.05
U-ramping                      -59427.29855  1.081     F |m| 0.00 to 0.12 Cr +1.04,+1.05

The state that goes on, after relaxation of the cell and atoms in r²SCAN+U+D4, polymorph F3
state      atoms  volume (Å³ an atom)  space group  E (eV)        gap (eV)  moments (μB)
filling 1  48     14.502               Cm           -59429.20658  0.971     F |m| 0.00 to 0.13 Cr +1.07,+1.08

The primitive cell to which the supercells and wavevectors below refer, and its spins, polymorph F3
a =   5.4052   0.0047  -0.0018  (Å; length 5.405)
b =  -0.0078  10.6550   0.0296  (Å; length 10.655)
c =  -2.6969  -3.8647  12.0770  (Å; length 12.964)
element  fractional position   moment (μB)
Cr       0.0730 0.4225 0.1226  +1.07
Cr       0.7207 0.6050 0.4170  +1.08

Collinear spin orders in r²SCAN+U, polymorph F3: the lowest 14 of 15, each against parallel spins in its own supercell (rows of the matrix on the primitive cell)
supercell    spins  above parallel (meV a primitive cell)  gap (eV)
101/010/002  uudd   -0.509                                 0.99
101/011/002  uudd   -0.509                                 0.99
101/010/002  uddu   -0.503                                 0.99
101/011/002  uddu   -0.503                                 0.99
100/010/001  ud     -0.349                                 0.98
100/010/002  uddu   -0.349                                 0.98
100/020/001  uddu   -0.349                                 0.98
100/011/002  uddu   -0.349                                 0.98
101/011/002  uuud   -0.332                                 0.98
101/010/002  uuud   -0.332                                 0.98
100/011/002  uuud   -0.175                                 0.97
100/010/002  uuud   -0.174                                 0.97
100/010/002  uudd   -0.001                                 0.97
100/020/001  uudd   -0.001                                 0.97

The order that is called the lowest from here on, polymorph F3
uudd in 101/010/002

Heisenberg fit, E = −Σ J s·s′ over pairs of unit spins within 11.02 Å, polymorph F3: 15 orders, rms energy 0.346 meV, rms miss of an order that is left out 0.004 meV
pair   distance (Å)  pairs a cell  J (meV)         error (meV)
Cr–Cr  4.54–4.54     2             -0.087          0.001
Cr–Cr  5.41–5.41     2             -0.083          0.001
Cr–Cr  8.89–8.89     2             not determined
Cr–Cr  9.71–9.71     1             0.000           0.001
Cr–Cr  10.43–10.43   1             -0.000          0.001
Cr–Cr  10.65–10.66   2             -0.000          0.000
Cr–Cr  10.81–10.81   4             -0.000          0.001

Our DFT code, HSE06, polymorph F3, the lowest order, run in supercell 101/010/002
Crystal: 96 atoms, lattice volume = 1392.213 Å³
Magnetization: 0.0000 μB (388.0000 up, 388.0000 down)
Absolute magnetization: 5.4461 μB (∫|ρ↑−ρ↓|, with the PAW one-centre terms)
E sigma→0 (E₀):  -118631.739754 eV

Our DFT code, HSE06, polymorph F3, a rival (uddu in 101/010/002), run in supercell 101/010/002
Crystal: 96 atoms, lattice volume = 1392.213 Å³
Magnetization: 0.0000 μB (388.0000 up, 388.0000 down)
Absolute magnetization: 5.4460 μB (∫|ρ↑−ρ↓|, with the PAW one-centre terms)
E sigma→0 (E₀):  -118631.739746 eV

That rival above the lowest order, polymorph F3. It is the closest among the orders that fit one supercell with the lowest, kept their moments before the hybrid and differ from it in the fitted pairs' alignments. The hybrid's difference is rounded to a hundredth of a meV
functional  meV a primitive cell
r²SCAN+U    0.006
HSE06       0.000
other orders that lie below that rival in r²SCAN+U and weren't run in HSE06: 1, the nearest within 0.000 meV of the lowest

Classical Monte Carlo on the fitted couplings, without anisotropy, polymorph F3. Those that aren't determined keep the damped fit's own values. The order parameter m is the root of the spins' share in their strongest wavevector, and the other columns are the largest cell's. χ is from the net moment's mean square with nothing subtracted, so in a cell with a net moment it grows with the cell
T (K)   m, 480 spins  m, 1344 spins  m, 3200 spins  C (k_B a spin)  χ (μB/T a spin)  net moment / saturation  wavevector
0.0263  0.388         0.562          0.582          0.87            0.117            0.002                    0.4 0.5 0.25
0.0349  0.352         0.327          0.301          0.97            0.108            0.002                    0.4 0.5 0.375
0.0464  0.314         0.279          0.284          1.12            0.114            0.002                    0.4 0.5 0.375
0.0615  0.313         0.260          0.212          0.98            0.127            0.003                    0.4 0.5 0.25
0.0816  0.302         0.235          0.174          1.05            0.11             0.003                    0.4 0.5 0.375
0.108   0.288         0.207          0.161          1.08            0.107            0.003                    0.4 0.5 0.375
0.144   0.274         0.198          0.129          1.31            0.114            0.004                    0.4 0.5 0.375
0.191   0.258         0.175          0.116          1.07            0.111            0.005                    0.4 0.4 0.5
0.253   0.231         0.154          0.101          0.98            0.119            0.005                    0.4 0.6 0.25
0.336   0.206         0.133          0.091          0.86            0.103            0.006                    0.4 0.6 0.25

Peaks in that Monte Carlo, polymorph F3
spins  peak of m's variance (K)  maximum of smoothed C (K)  its height (k_B a spin)
480    0.03                      0.166                      1.24
1344   0.03                      0.154                      1.16
3200   0.04                      0.154                      1.33
peak of m's variance for 8 sets of couplings drawn from the fit's errors, each cooled through half as many temperatures, 480 spins (K): 0.03, 0.03, 0.05, 0.06, 0.03, 0.05, 0.03, 0.04
their standard deviation (K): 0.01
m at the lowest temperature (0.0263 K), from the smallest cell to the largest: 0.388, 0.562, 0.582
the largest cell's strongest wavevector at the 6 temperatures below the peak: 0.4 0.5 0.375 at 4; 0.4 0.5 0.25 at 2
its highest m there: 0.582, too low to establish an order with one wavevector

The lowest order after its own relaxation in r²SCAN+U+D4, polymorph F3. A supercell has its own k-mesh, so this energy doesn't compare with the primitive cell's
state         atoms  volume (Å³ an atom)  space group  E (eV)         gap (eV)  moments (μB)
lowest order  96     14.502               Cm           -118858.41471  0.992     F |m| 0.00 to 0.13 Cr +1.07,+1.08,-1.07,-1.08



Our DFT code, the lowest of the runs with spin–orbit coupling, polymorph F3. Fully relativistic potentials give this energy a zero of its own.
r²SCAN+U gives a shell that isn't half full too little orbital moment, in an f shell by several times, so its orbital and total moments here are unreliable
Magnetization: |M| = 0.0000 μB,  M = (-0.0000, -0.0000, -0.0000) μB
E sigma→0 (E₀):  -118829.383957 eV
--- Hubbard shell moments (per corrected site; Tr N in electrons; μ in μ_B) ---
  shell 0 (Cr): Tr N=3.8262  μ_S=(+0.0059, -1.3008, +0.1846)  μ_L=(-0.0002, +0.0266, -0.0080)  μ=(+0.0057, -1.2743, +0.1766)
  shell 1 (Cr): Tr N=3.8246  μ_S=(+0.0059, -1.3044, +0.1849)  μ_L=(-0.0001, +0.0284, -0.0004)  μ=(+0.0058, -1.2760, +0.1845)
  shell 2 (Cr): Tr N=3.8262  μ_S=(-0.0059, +1.3008, -0.1846)  μ_L=(+0.0002, -0.0266, +0.0080)  μ=(-0.0057, +1.2743, -0.1766)
  shell 3 (Cr): Tr N=3.8246  μ_S=(-0.0059, +1.3044, -0.1849)  μ_L=(+0.0001, -0.0284, +0.0004)  μ=(-0.0058, +1.2760, -0.1845)

Our DFT code, high-frequency dielectric tensor by linear response in HSE06, polymorph F3, and the hybrid's share of exact exchange
  2.229   -0.000    0.001
 -0.000    2.088   -0.004
  0.001   -0.004    2.127
3 / trace = 3 / 6.444 = 0.466

On the structure relaxed in r2SCAN+EpsX+D4, polymorph F3 (96 atoms, Cm, 14.248 Å³ an atom). The gaps are between the points of a coarse k-mesh, and so are upper limits
method and order                E (eV)         gap (eV)  net moment (μB)  moments (μB)
r2SCAN+EpsX+D4, lowest order    -118753.34253  6.814     0.0              Cr +0.85,+0.85,-0.85,-0.85
r2SCAN+EpsX+D4, parallel spins  -118753.34134  6.803     4.0              Cr +0.85,+0.85,+0.85,+0.85
HSE06+D4, lowest order          -118638.15102  3.227     0.0              Cr +0.79,+0.79,-0.79,-0.79

The lowest order's own cell after that relaxation, and its moments over 0.3 μB, polymorph F3
a =  -0.0095  10.5975  -0.0445  (Å; length 10.598)
b = -10.6880  -0.0075   0.0026  (Å; length 10.688)
c =   2.6795  -3.9237  12.0919  (Å; length 12.992)
element  fractional position   moment (μB)
Cr       0.4221 0.5246 0.1221  +0.85
Cr       0.6027 0.3486 0.4182  +0.85
Cr       0.4221 0.0246 0.1221  -0.85
Cr       0.6027 0.8486 0.4182  -0.85

### Limits

An order is the lowest only among the collinear ones that were tried, and on the one state of the open shells that they started from. Any temperature is for classical spins with fitted couplings. For an open f shell that isn't half filled, those leave out the shell's large anisotropy, and the temperature is no prediction.

## Thermal conductivity of the lattice of polymorph F3

The phonons here are calculated in the learned interatomic potential that was used for the structure search.

Phonons carry heat in two ways. Each mode travels as a particle until it is scattered, which gives κ = Σ c·v·v·τ/V from its heat capacity c, group velocity v and lifetime τ. Where branches lie closer together than their widths, heat also passes between them like a wave. That second part, the coherence, comes from the terms of the Green–Kubo formula that join two different branches at one wave vector, each weighted by a Lorentzian of their difference in frequency with the sum of their widths. It is negligible in simple crystals, but its share grows with temperature, and it can dominate in large or soft cells. Both need the modes' widths, and so the cubic part of the energy.

Polymorph F3 is an ensemble of orderings. The values are for ordering F3-8 (P1, 48 atoms), ordering F3-3 (P1, 48 atoms) and ordering F3-1 (P1, 48 atoms), which stand for 57%, 31% and 11% of its weight at 300 K, each for itself and for any uncalculated orderings that are assigned to it. Its values are their averages with those weights, scaled to add up to one, at every temperature, and a spread is their weighted standard deviation. Each is a periodic ordering, so disorder within a crystal isn't included.

### Ordering F3-8

The structure (48 atoms in the primitive cell) is at rest in the potential, and its harmonic constants come from a supercell of 2784 atoms.

#### How anharmonic it is

Six supercells were drawn at each temperature from the harmonic phonons' own distribution of displacements, with zero-point motion and without modes under 0.3 THz. The measure is the rms of the force that the harmonic constants miss, over the rms of the whole force. The test's supercell is smaller than the phonons', and has harmonic constants of its own. Perturbation theory is taken here to be rough where that passes 0.4.

| T (K) | All atoms | F | V | Cr | Ge |
| --- | --- | --- | --- | --- | --- |
| 100 | 0.278 | 0.326 | 0.205 | 0.199 | 0.213 |
| 300 | 0.512 | 0.605 | 0.321 | 0.303 | 0.285 |
| 600 | 0.806 | 0.867 | 0.430 | 0.476 | 0.488 |

#### Third-order force constants

Each atom of the primitive cell was moved by ±0.03 Å along each axis, together with each atom within 5.08 Å of it, in a supercell of 192 atoms. That took 68,328 supercells. From the force F on a third atom, Φ = −[F(+,+) − F(+,−) − F(−,+) + F(−,−)]/(4h²), where h is the step. The constants were kept for the 37,128 ordered sets of three atoms, the first in the primitive cell, that all lie within that range of one another. They should not depend on the order of the three, and averaging over the orders changed them by 0.19%. They should also sum to zero over any one atom, since moving the whole crystal costs nothing. The cut-off breaks that rule slightly, and restoring it changed them by 0.86%.

#### Widths

A mode decays into two others, or merges with one, at a rate given by the golden rule, and its width is that rate over 2π. The sum runs over a mesh of 112 wave vectors, of which 40 are distinct, with tetrahedra for the conservation of energy. Natural isotopes add a width that doesn't depend on temperature. Widths here are full widths in THz, and a lifetime is τ = 1/(2π × width). These are the optical modes at Γ. The rule fails for a mode that is wider than its frequency, and overstates the isotopes' width in a flat branch. No separate long-range electric term is added to the phonons, so the splitting of longitudinal from transverse optical modes is missing at Γ and rough near it.

| Mode | THz | Width at 100 K | 300 K | 600 K | From isotopes | Lifetime at 300 K (ps) |
| --- | --- | --- | --- | --- | --- | --- |
| 4 | 0.51 | 0.1997 | overdamped | overdamped | 0.0000 | overdamped |
| 5 | 0.57 | 0.2354 | overdamped | overdamped | 0.0000 | overdamped |
| 6 | 0.78 | 0.0362 | 0.1119 | 0.2247 | 0.0000 | 1.42 |
| 7 | 0.83 | 0.2371 | 0.7154 | overdamped | 0.0000 | 0.222 |
| 8 | 0.92 | 0.0769 | 0.2370 | 0.4756 | 0.0000 | 0.672 |
| 9 | 0.93 | 0.1407 | 0.4264 | 0.8538 | 0.0000 | 0.373 |
| 10 | 1.14 | 0.1382 | 0.4212 | 0.8441 | 0.0000 | 0.378 |
| 11 | 1.19 | 0.0658 | 0.2060 | 0.4142 | 0.0000 | 0.773 |
| 12 | 1.20 | 0.1524 | 0.4625 | 0.9263 | 0.0000 | 0.344 |
| 13 | 1.34 | 0.0866 | 0.2736 | 0.5511 | 0.0000 | 0.582 |
| 14 | 1.40 | 0.1900 | 0.5716 | 1.1436 | 0.0000 | 0.278 |
| 15 | 1.47 | 0.1265 | 0.3873 | 0.7764 | 0.0001 | 0.411 |
| 16 | 1.50 | 0.0717 | 0.2391 | 0.4846 | 0.0000 | 0.666 |
| 17 | 1.61 | 0.1014 | 0.3102 | 0.6219 | 0.0001 | 0.513 |
| 18 | 1.64 | 0.0581 | 0.1912 | 0.3871 | 0.0000 | 0.833 |
| 19 | 2.01 | 0.0615 | 0.1908 | 0.3834 | 0.0000 | 0.834 |
| 20 | 2.09 | 0.0858 | 0.2615 | 0.5240 | 0.0000 | 0.609 |
| 21 | 2.23 | 0.0619 | 0.1942 | 0.3909 | 0.0000 | 0.819 |
| 22 | 2.32 | 0.0863 | 0.2653 | 0.5326 | 0.0000 | 0.600 |
| 23 | 2.46 | 0.0688 | 0.2196 | 0.4429 | 0.0000 | 0.725 |
| 24 | 2.52 | 0.0587 | 0.1930 | 0.3914 | 0.0000 | 0.824 |
| 25 | 2.53 | 0.0641 | 0.2032 | 0.4096 | 0.0000 | 0.783 |
| 26 | 2.66 | 0.0944 | 0.2960 | 0.5961 | 0.0000 | 0.538 |
| 27 | 2.73 | 0.0456 | 0.1574 | 0.3214 | 0.0000 | 1.01 |
| 28 | 2.76 | 0.0523 | 0.1728 | 0.3506 | 0.0000 | 0.921 |
| 29 | 2.85 | 0.0950 | 0.2976 | 0.5992 | 0.0000 | 0.535 |
| 30 | 2.92 | 0.1123 | 0.3506 | 0.7054 | 0.0000 | 0.454 |
| 31 | 3.34 | 0.0531 | 0.2131 | 0.4501 | 0.0000 | 0.747 |
| 32 | 3.56 | 0.0730 | 0.2447 | 0.4980 | 0.0000 | 0.650 |
| 33 | 3.72 | 0.0858 | 0.2830 | 0.5756 | 0.0000 | 0.562 |
| 34 | 4.02 | 0.0930 | 0.3090 | 0.6290 | 0.0000 | 0.515 |
| 35 | 4.12 | 0.1085 | 0.3633 | 0.7394 | 0.0000 | 0.438 |
| 36 | 4.58 | 0.0787 | 0.2635 | 0.5366 | 0.0000 | 0.604 |
| 37 | 4.85 | 0.0641 | 0.2567 | 0.5391 | 0.0010 | 0.618 |
| 38 | 4.95 | 0.0268 | 0.1061 | 0.2226 | 0.0002 | 1.50 |
| 39 | 5.08 | 0.0816 | 0.2945 | 0.6077 | 0.0000 | 0.540 |
| 40 | 5.11 | 0.0461 | 0.1753 | 0.3633 | 0.0000 | 0.908 |
| 41 | 5.12 | 0.0826 | 0.2997 | 0.6181 | 0.0000 | 0.531 |
| 42 | 5.17 | 0.0630 | 0.2140 | 0.4420 | 0.0000 | 0.743 |
| 43 | 5.23 | 0.0721 | 0.2414 | 0.5058 | 0.0002 | 0.659 |
| 44 | 5.41 | 0.0795 | 0.2783 | 0.5726 | 0.0000 | 0.572 |
| 45 | 5.46 | 0.0595 | 0.2258 | 0.4681 | 0.0000 | 0.705 |
| 46 | 5.47 | 0.0394 | 0.1333 | 0.2740 | 0.0002 | 1.19 |
| 47 | 5.49 | 0.0383 | 0.1258 | 0.2586 | 0.0000 | 1.27 |
| 48 | 5.53 | 0.0935 | 0.3317 | 0.6846 | 0.0000 | 0.480 |
| 49 | 5.72 | 0.0544 | 0.2410 | 0.5421 | 0.0002 | 0.660 |
| 50 | 5.78 | 0.0716 | 0.3177 | 0.6878 | 0.0016 | 0.498 |
| 51 | 5.80 | 0.0465 | 0.1612 | 0.3335 | 0.0000 | 0.987 |
| 52 | 5.85 | 0.0922 | 0.3504 | 0.7385 | 0.0000 | 0.454 |
| 53 | 5.95 | 0.0733 | 0.3158 | 0.6729 | 0.0002 | 0.504 |
| 54 | 6.04 | 0.0811 | 0.2571 | 0.5219 | 0.0002 | 0.619 |
| 55 | 6.06 | 0.0594 | 0.2058 | 0.4226 | 0.0002 | 0.772 |
| 56 | 6.20 | 0.1210 | 0.3907 | 0.7933 | 0.0009 | 0.406 |
| 57 | 6.41 | 0.0882 | 0.2649 | 0.5329 | 0.0003 | 0.600 |
| 58 | 6.65 | 0.0527 | 0.1821 | 0.3754 | 0.0030 | 0.860 |
| 59 | 6.76 | 0.0492 | 0.1867 | 0.3916 | 0.0004 | 0.851 |
| 60 | 6.82 | 0.0868 | 0.2723 | 0.5535 | 0.0013 | 0.582 |
| 61 | 6.87 | 0.0663 | 0.2409 | 0.5001 | 0.0016 | 0.656 |
| 62 | 6.93 | 0.0537 | 0.1844 | 0.3808 | 0.0000 | 0.863 |
| 63 | 7.10 | 0.0601 | 0.2252 | 0.4742 | 0.0001 | 0.706 |
| 64 | 7.21 | 0.0620 | 0.2612 | 0.5592 | 0.0000 | 0.609 |
| 65 | 7.32 | 0.0447 | 0.1401 | 0.2855 | 0.0003 | 1.13 |
| 66 | 7.40 | 0.0990 | 0.3240 | 0.6693 | 0.0001 | 0.491 |
| 67 | 7.46 | 0.0459 | 0.1753 | 0.3671 | 0.0000 | 0.908 |
| 68 | 7.87 | 0.0728 | 0.2361 | 0.4841 | 0.0002 | 0.674 |
| 69 | 7.92 | 0.0621 | 0.1868 | 0.3787 | 0.0000 | 0.852 |
| 70 | 8.09 | 0.0864 | 0.2522 | 0.5111 | 0.0000 | 0.631 |
| 71 | 8.22 | 0.1034 | 0.2879 | 0.5774 | 0.0001 | 0.553 |
| 72 | 8.29 | 0.1334 | 0.3643 | 0.7272 | 0.0025 | 0.434 |
| 73 | 8.35 | 0.0634 | 0.2125 | 0.4361 | 0.0000 | 0.749 |
| 74 | 8.53 | 0.0840 | 0.2449 | 0.4953 | 0.0001 | 0.650 |
| 75 | 8.63 | 0.0806 | 0.2512 | 0.5147 | 0.0072 | 0.616 |
| 76 | 8.73 | 0.0665 | 0.2059 | 0.4193 | 0.0000 | 0.773 |
| 77 | 8.87 | 0.0801 | 0.2147 | 0.4271 | 0.0001 | 0.741 |
| 78 | 9.07 | 0.0609 | 0.1587 | 0.3139 | 0.0001 | 1.00 |
| 79 | 9.13 | 0.0437 | 0.1266 | 0.2554 | 0.0008 | 1.25 |
| 80 | 9.15 | 0.0863 | 0.2196 | 0.4333 | 0.0001 | 0.725 |
| 81 | 9.29 | 0.0442 | 0.1130 | 0.2227 | 0.0001 | 1.41 |
| 82 | 9.32 | 0.0386 | 0.1060 | 0.2110 | 0.0000 | 1.50 |
| 83 | 9.49 | 0.0731 | 0.2146 | 0.4329 | 0.0006 | 0.740 |
| 84 | 9.51 | 0.0868 | 0.2369 | 0.4721 | 0.0001 | 0.672 |
| 85 | 9.63 | 0.0938 | 0.2431 | 0.4818 | 0.0000 | 0.655 |
| 86 | 9.66 | 0.0932 | 0.2436 | 0.4827 | 0.0004 | 0.652 |
| 87 | 9.70 | 0.0974 | 0.3039 | 0.6199 | 0.0000 | 0.524 |
| 88 | 9.77 | 0.0469 | 0.1844 | 0.3919 | 0.0068 | 0.832 |
| 89 | 10.01 | 0.0981 | 0.2861 | 0.5777 | 0.0000 | 0.556 |
| 90 | 10.17 | 0.0827 | 0.2240 | 0.4478 | 0.0016 | 0.705 |
| 91 | 10.28 | 0.1400 | 0.3783 | 0.7569 | 0.0000 | 0.421 |
| 92 | 10.36 | 0.0808 | 0.3475 | 0.7520 | 0.0003 | 0.458 |
| 93 | 10.39 | 0.0576 | 0.1721 | 0.3522 | 0.0182 | 0.836 |
| 94 | 10.47 | 0.0730 | 0.2025 | 0.4089 | 0.0090 | 0.752 |
| 95 | 10.56 | 0.0862 | 0.2454 | 0.4980 | 0.0480 | 0.543 |
| 96 | 10.88 | 0.1524 | 0.5053 | 1.0512 | 0.0000 | 0.315 |
| 97 | 11.12 | 0.1815 | 0.5489 | 1.1213 | 0.0002 | 0.290 |
| 98 | 11.66 | 0.0948 | 0.2813 | 0.5733 | 0.0000 | 0.566 |
| 99 | 11.69 | 0.0940 | 0.2665 | 0.5375 | 0.0007 | 0.596 |
| 100 | 11.72 | 0.6139 | 1.3053 | 2.5033 | 0.0000 | 0.122 |
| 101 | 11.79 | 0.1033 | 0.2566 | 0.5066 | 0.0000 | 0.620 |
| 102 | 11.97 | 0.1257 | 0.3087 | 0.6110 | 0.0002 | 0.515 |
| 103 | 12.25 | 0.1020 | 0.2326 | 0.4546 | 0.0008 | 0.682 |
| 104 | 12.84 | 0.1876 | 0.4340 | 0.8421 | 0.0156 | 0.354 |
| 105 | 12.96 | 0.1670 | 0.3892 | 0.7575 | 0.0161 | 0.393 |
| 106 | 13.21 | 0.2262 | 0.5967 | 1.2178 | 0.0000 | 0.267 |
| 107 | 13.34 | 0.1505 | 0.3792 | 0.7506 | 0.0000 | 0.420 |
| 108 | 13.65 | 0.1814 | 0.4063 | 0.7911 | 0.0000 | 0.392 |
| 109 | 15.38 | 0.3548 | 0.8720 | 1.7503 | 0.0000 | 0.183 |
| 110 | 15.55 | 0.2719 | 0.5579 | 1.0627 | 0.0000 | 0.285 |
| 111 | 15.80 | 0.1258 | 0.3510 | 0.7132 | 0.0019 | 0.451 |
| 112 | 15.81 | 0.4417 | 0.9280 | 1.7895 | 0.0003 | 0.171 |
| 113 | 16.09 | 0.3806 | 0.7798 | 1.4946 | 0.0000 | 0.204 |
| 114 | 16.78 | 0.4087 | 0.7962 | 1.5043 | 0.0017 | 0.199 |
| 115 | 16.92 | 0.3336 | 0.6101 | 1.1298 | 0.0020 | 0.260 |
| 116 | 20.47 | 0.0858 | 0.1467 | 0.2668 | 0.0000 | 1.08 |
| 117 | 20.52 | 0.0960 | 0.1712 | 0.3140 | 0.0000 | 0.929 |
| 118 | 20.58 | 0.0588 | 0.1070 | 0.1975 | 0.0000 | 1.49 |
| 119 | 20.99 | 0.1737 | 0.2896 | 0.5193 | 0.0000 | 0.550 |
| 120 | 21.11 | 0.0884 | 0.1544 | 0.2802 | 0.0000 | 1.03 |
| 121 | 21.39 | 0.2044 | 0.3574 | 0.6459 | 0.0000 | 0.445 |
| 122 | 21.46 | 0.1250 | 0.2162 | 0.3901 | 0.0000 | 0.736 |
| 123 | 21.55 | 0.1550 | 0.2627 | 0.4713 | 0.0000 | 0.606 |
| 124 | 22.00 | 0.0355 | 0.0899 | 0.1768 | 0.0000 | 1.77 |
| 125 | 22.72 | 0.0383 | 0.0784 | 0.1477 | 0.0055 | 1.90 |
| 126 | 23.07 | 0.0518 | 0.0978 | 0.1808 | 0.0001 | 1.63 |
| 127 | 23.23 | 0.0375 | 0.0740 | 0.1381 | 0.0139 | 1.81 |
| 128 | 23.27 | 0.0682 | 0.1262 | 0.2315 | 0.0007 | 1.25 |
| 129 | 23.31 | 0.0304 | 0.0546 | 0.0995 | 0.0754 | 1.22 |
| 130 | 23.36 | 0.0231 | 0.0467 | 0.0873 | 0.0145 | 2.60 |
| 131 | 23.55 | 0.0222 | 0.0468 | 0.0886 | 0.0003 | 3.37 |
| 132 | 23.56 | 0.0265 | 0.0545 | 0.1025 | 0.0067 | 2.60 |
| 133 | 23.63 | 0.0309 | 0.0631 | 0.1184 | 0.0346 | 1.63 |
| 134 | 23.79 | 0.0234 | 0.0503 | 0.0951 | 0.0028 | 3.00 |
| 135 | 23.82 | 0.0502 | 0.0930 | 0.1703 | 0.0002 | 1.71 |
| 136 | 23.91 | 0.0253 | 0.0578 | 0.1108 | 0.0033 | 2.61 |
| 137 | 24.01 | 0.0242 | 0.0501 | 0.0940 | 0.0045 | 2.92 |
| 138 | 24.34 | 0.0418 | 0.0929 | 0.1766 | 0.0008 | 1.70 |
| 139 | 24.77 | 0.0223 | 0.0470 | 0.0882 | 0.0176 | 2.47 |
| 140 | 24.98 | 0.0281 | 0.0601 | 0.1131 | 0.0011 | 2.60 |
| 141 | 25.19 | 0.0328 | 0.0682 | 0.1275 | 0.0050 | 2.17 |
| 142 | 25.58 | 0.0336 | 0.0634 | 0.1157 | 0.0022 | 2.43 |
| 143 | 25.73 | 0.0340 | 0.0683 | 0.1262 | 0.0066 | 2.12 |
| 144 | 28.33 | 0.0001 | 0.0002 | 0.0004 | 0.0000 | 667 |

Over the whole mesh at 300 K, with the branches numbered by frequency and the means weighted by heat capacity:

| Branch | Mean THz | Heat capacity (kJ/(m³ K)) | Mean speed (km/s) | Mean width (THz) | Particle conductivity (mW/(m K)) |
| --- | --- | --- | --- | --- | --- |
| 1 | 0.41 | 18.1 | 0.606 | 0.4018 | 2.1 |
| 2 | 0.64 | 19.9 | 0.576 | 0.3826 | 4.2 |
| 3 | 0.78 | 19.9 | 0.728 | 0.3477 | 3.1 |
| 4 | 0.89 | 20.0 | 0.559 | 0.3797 | 1.4 |
| 5 | 0.97 | 20.0 | 0.605 | 0.3316 | 2.0 |
| 6 | 1.06 | 20.0 | 0.620 | 0.4028 | 1.6 |
| 7 | 1.17 | 20.0 | 0.607 | 0.2711 | 2.3 |
| 8 | 1.24 | 20.0 | 0.840 | 0.2864 | 3.5 |
| 9 | 1.29 | 20.0 | 0.712 | 0.2921 | 2.8 |
| 10 | 1.36 | 20.0 | 0.562 | 0.2706 | 1.6 |
| 11 | 1.43 | 20.0 | 0.537 | 0.3007 | 1.3 |
| 12 | 1.54 | 20.0 | 0.628 | 0.3078 | 1.9 |
| 13 | 1.62 | 20.0 | 0.670 | 0.2930 | 2.0 |
| 14 | 1.73 | 19.9 | 0.667 | 0.2860 | 2.3 |
| 15 | 1.82 | 19.9 | 0.732 | 0.2752 | 3.2 |
| 16 | 1.90 | 19.9 | 0.897 | 0.2599 | 6.3 |
| 17 | 1.95 | 19.9 | 0.762 | 0.2595 | 3.9 |
| 18 | 2.01 | 19.9 | 0.731 | 0.2436 | 3.2 |
| 19 | 2.12 | 19.9 | 0.426 | 0.2272 | 1.1 |
| 20 | 2.22 | 19.9 | 0.252 | 0.2550 | 0.6 |
| 21 | 2.30 | 19.8 | 0.393 | 0.2194 | 1.3 |
| 22 | 2.42 | 19.8 | 0.271 | 0.2437 | 0.5 |
| 23 | 2.52 | 19.8 | 0.323 | 0.2535 | 0.6 |
| 24 | 2.63 | 19.8 | 0.349 | 0.2722 | 0.6 |
| 25 | 2.74 | 19.7 | 0.779 | 0.2985 | 3.7 |
| 26 | 2.89 | 19.7 | 0.785 | 0.2818 | 4.2 |
| 27 | 3.02 | 19.7 | 0.588 | 0.2887 | 2.7 |
| 28 | 3.15 | 19.6 | 1.280 | 0.2924 | 8.1 |
| 29 | 3.31 | 19.6 | 1.185 | 0.2415 | 8.6 |
| 30 | 3.44 | 19.6 | 1.242 | 0.2372 | 11.2 |
| 31 | 3.69 | 19.5 | 0.545 | 0.2417 | 1.9 |
| 32 | 3.78 | 19.5 | 0.461 | 0.2599 | 1.1 |
| 33 | 3.95 | 19.4 | 0.470 | 0.3267 | 0.9 |
| 34 | 4.12 | 19.4 | 0.433 | 0.3266 | 0.7 |
| 35 | 4.18 | 19.3 | 0.457 | 0.2634 | 1.4 |
| 36 | 4.43 | 19.2 | 0.446 | 0.2994 | 1.1 |
| 37 | 4.57 | 19.2 | 0.618 | 0.2480 | 3.0 |
| 38 | 4.67 | 19.2 | 0.535 | 0.2197 | 1.8 |
| 39 | 4.79 | 19.1 | 0.659 | 0.2648 | 2.1 |
| 40 | 4.83 | 19.1 | 0.579 | 0.2676 | 1.4 |
| 41 | 4.90 | 19.1 | 0.554 | 0.2570 | 1.7 |
| 42 | 4.96 | 19.0 | 0.385 | 0.2768 | 0.7 |
| 43 | 5.01 | 19.0 | 0.678 | 0.2408 | 2.5 |
| 44 | 5.12 | 19.0 | 0.564 | 0.2413 | 2.2 |
| 45 | 5.25 | 18.9 | 0.530 | 0.2629 | 1.7 |
| 46 | 5.31 | 18.9 | 0.666 | 0.2282 | 2.4 |
| 47 | 5.37 | 18.9 | 0.417 | 0.2452 | 1.0 |
| 48 | 5.42 | 18.9 | 0.566 | 0.2978 | 1.5 |
| 49 | 5.54 | 18.8 | 0.371 | 0.2535 | 1.1 |
| 50 | 5.61 | 18.8 | 0.417 | 0.2679 | 1.3 |
| 51 | 5.82 | 18.7 | 0.306 | 0.2922 | 0.9 |
| 52 | 5.92 | 18.6 | 0.240 | 0.2462 | 0.5 |
| 53 | 6.01 | 18.6 | 0.172 | 0.2479 | 0.2 |
| 54 | 6.09 | 18.5 | 0.117 | 0.2567 | 0.1 |
| 55 | 6.16 | 18.5 | 0.496 | 0.2468 | 1.8 |
| 56 | 6.48 | 18.4 | 0.406 | 0.2835 | 1.3 |
| 57 | 6.59 | 18.3 | 0.452 | 0.2475 | 1.9 |
| 58 | 6.72 | 18.2 | 0.280 | 0.2305 | 0.5 |
| 59 | 6.82 | 18.2 | 0.076 | 0.2826 | 0.0 |
| 60 | 6.91 | 18.1 | 0.308 | 0.2736 | 0.9 |
| 61 | 7.00 | 18.1 | 0.367 | 0.2461 | 0.9 |
| 62 | 7.09 | 18.0 | 0.457 | 0.2240 | 2.0 |
| 63 | 7.21 | 18.0 | 0.512 | 0.2461 | 1.4 |
| 64 | 7.33 | 17.9 | 0.646 | 0.2399 | 3.4 |
| 65 | 7.45 | 17.8 | 0.428 | 0.2931 | 1.0 |
| 66 | 7.58 | 17.8 | 0.612 | 0.2565 | 1.8 |
| 67 | 7.72 | 17.7 | 0.802 | 0.2366 | 3.1 |
| 68 | 8.03 | 17.5 | 0.596 | 0.2313 | 2.8 |
| 69 | 8.09 | 17.5 | 0.334 | 0.2163 | 0.8 |
| 70 | 8.20 | 17.4 | 0.171 | 0.1808 | 0.4 |
| 71 | 8.34 | 17.3 | 0.290 | 0.2913 | 0.3 |
| 72 | 8.39 | 17.3 | 0.502 | 0.2964 | 1.0 |
| 73 | 8.48 | 17.2 | 0.185 | 0.2700 | 0.2 |
| 74 | 8.56 | 17.2 | 0.531 | 0.2461 | 1.6 |
| 75 | 8.63 | 17.2 | 0.367 | 0.2475 | 0.9 |
| 76 | 8.82 | 17.0 | 0.393 | 0.2675 | 0.9 |
| 77 | 8.96 | 17.0 | 0.297 | 0.2271 | 0.4 |
| 78 | 9.02 | 16.9 | 0.223 | 0.1916 | 0.3 |
| 79 | 9.09 | 16.9 | 0.488 | 0.2196 | 1.8 |
| 80 | 9.14 | 16.8 | 0.393 | 0.2113 | 1.1 |
| 81 | 9.20 | 16.8 | 0.208 | 0.2702 | 0.2 |
| 82 | 9.26 | 16.8 | 0.196 | 0.1977 | 0.3 |
| 83 | 9.36 | 16.7 | 0.264 | 0.1821 | 0.6 |
| 84 | 9.40 | 16.7 | 0.198 | 0.1891 | 0.2 |
| 85 | 9.45 | 16.6 | 0.261 | 0.2447 | 0.4 |
| 86 | 9.52 | 16.6 | 0.222 | 0.2407 | 0.2 |
| 87 | 9.57 | 16.6 | 0.267 | 0.2653 | 0.3 |
| 88 | 9.65 | 16.5 | 0.442 | 0.2610 | 1.0 |
| 89 | 9.85 | 16.4 | 0.415 | 0.1936 | 1.7 |
| 90 | 10.27 | 16.1 | 0.458 | 0.2759 | 1.1 |
| 91 | 10.41 | 16.0 | 0.148 | 0.2395 | 0.1 |
| 92 | 10.52 | 15.9 | 0.200 | 0.2933 | 0.2 |
| 93 | 10.55 | 15.9 | 0.301 | 0.2887 | 0.3 |
| 94 | 10.60 | 15.9 | 0.203 | 0.3071 | 0.1 |
| 95 | 10.70 | 15.8 | 0.313 | 0.2562 | 0.5 |
| 96 | 11.20 | 15.5 | 0.634 | 0.4939 | 1.0 |
| 97 | 11.36 | 15.3 | 0.483 | 0.4654 | 0.6 |
| 98 | 11.63 | 15.2 | 0.233 | 0.3506 | 0.1 |
| 99 | 11.73 | 15.1 | 0.139 | 0.4013 | 0.0 |
| 100 | 11.79 | 15.0 | 0.187 | 0.6168 | 0.1 |
| 101 | 11.85 | 15.0 | 0.175 | 0.3769 | 0.1 |
| 102 | 11.94 | 14.9 | 0.099 | 0.3784 | 0.0 |
| 103 | 12.14 | 14.8 | 0.296 | 0.3404 | 0.2 |
| 104 | 12.67 | 14.4 | 0.469 | 0.4400 | 0.5 |
| 105 | 12.79 | 14.3 | 0.415 | 0.4635 | 0.4 |
| 106 | 13.69 | 13.6 | 0.998 | 0.4787 | 2.0 |
| 107 | 13.89 | 13.5 | 1.360 | 0.4672 | 3.3 |
| 108 | 14.15 | 13.3 | 1.108 | 0.4823 | 2.3 |
| 109 | 15.13 | 12.6 | 0.596 | 1.0514 | 0.3 |
| 110 | 15.50 | 12.3 | 0.763 | 0.5253 | 1.1 |
| 111 | 15.69 | 12.2 | 0.731 | 0.6030 | 0.8 |
| 112 | 16.05 | 11.9 | 0.377 | 0.7259 | 0.2 |
| 113 | 16.28 | 11.7 | 0.487 | 0.7302 | 0.4 |
| 114 | 16.58 | 11.5 | 0.431 | 0.7641 | 0.3 |
| 115 | 16.78 | 11.4 | 0.562 | 0.6118 | 0.5 |
| 116 | 20.47 | 8.8 | 0.127 | 0.2033 | 0.0 |
| 117 | 20.56 | 8.7 | 0.209 | 0.2852 | 0.1 |
| 118 | 20.62 | 8.7 | 0.162 | 0.1680 | 0.1 |
| 119 | 20.83 | 8.6 | 0.431 | 0.4117 | 0.2 |
| 120 | 20.98 | 8.5 | 0.220 | 0.1302 | 0.2 |
| 121 | 21.29 | 8.3 | 0.254 | 0.2611 | 0.1 |
| 122 | 21.37 | 8.2 | 0.212 | 0.1682 | 0.1 |
| 123 | 21.45 | 8.2 | 0.268 | 0.2558 | 0.1 |
| 124 | 22.20 | 7.7 | 0.400 | 0.1035 | 0.9 |
| 125 | 22.54 | 7.5 | 0.510 | 0.0932 | 1.6 |
| 126 | 23.21 | 7.1 | 0.195 | 0.1499 | 0.2 |
| 127 | 23.31 | 7.0 | 0.191 | 0.1067 | 0.2 |
| 128 | 23.39 | 7.0 | 0.231 | 0.0851 | 0.3 |
| 129 | 23.45 | 7.0 | 0.246 | 0.1031 | 0.4 |
| 130 | 23.54 | 6.9 | 0.303 | 0.0815 | 0.5 |
| 131 | 23.63 | 6.8 | 0.270 | 0.0738 | 0.7 |
| 132 | 23.69 | 6.8 | 0.275 | 0.0783 | 0.5 |
| 133 | 23.79 | 6.8 | 0.428 | 0.0786 | 1.2 |
| 134 | 23.91 | 6.7 | 0.348 | 0.0654 | 1.0 |
| 135 | 23.99 | 6.7 | 0.384 | 0.0800 | 0.9 |
| 136 | 24.07 | 6.6 | 0.433 | 0.0735 | 1.1 |
| 137 | 24.30 | 6.5 | 0.387 | 0.0838 | 0.9 |
| 138 | 24.58 | 6.3 | 0.611 | 0.0751 | 2.9 |
| 139 | 24.78 | 6.2 | 0.382 | 0.0788 | 0.9 |
| 140 | 24.98 | 6.1 | 0.495 | 0.0670 | 1.6 |
| 141 | 25.08 | 6.1 | 0.509 | 0.0697 | 1.8 |
| 142 | 25.30 | 5.9 | 0.634 | 0.0647 | 2.4 |
| 143 | 25.46 | 5.9 | 0.751 | 0.0607 | 3.5 |
| 144 | 28.34 | 4.5 | 0.004 | 0.0002 | 0.0 |

The heat capacity comes to 2.23 MJ/(m³ K), and the last column to 0.203 W/(m K). The mean mode moves at 0.48 km/s and has a width of 0.29 THz, against a mean spacing between branches of 28.34/144 = 0.20 THz. Weighted by the particle conductivity, the median speed is 1.06 km/s, the median lifetime 0.66 ps and the median mean free path 0.75 nm.

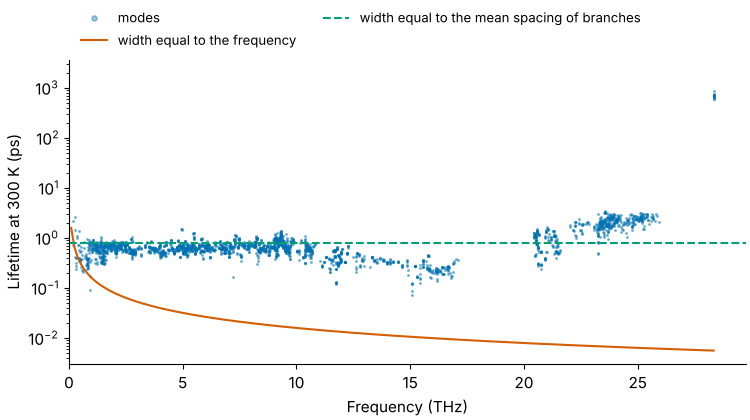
The lifetimes at 300 K of 2,500 modes of ordering F3-8, picked at random from the mesh's distinct wave vectors. Modes below the dashed line overlap their neighbours, as do some above it where branches crowd. Below the solid line a mode would hardly oscillate, and 13 of those drawn lie there.

#### The conductivity

Conductivities are in W/(m K). x, y and z are the Cartesian axes in which the conventional cell's unit vectors are a = (1.000, 0.001, 0.000), b = (0.001, −1.000, 0.003), c = (−0.208, 0.305, −0.929).

| T (K) | xx | yy | zz | yz | xz | xy | Mean as particles | Mean between branches | Mean in total | Width ÷ frequency, capped at 100%, mean by heat capacity |
| --- | --- | --- | --- | --- | --- | --- | --- | --- | --- | --- |
| 50 | 1.528 | 0.097 | 0.124 | −0.012 | 0.000 | 0.001 | 0.505 | 0.078 | 0.583 | 3.3% |
| 100 | 1.429 | 0.124 | 0.145 | −0.012 | 0.000 | 0.001 | 0.400 | 0.166 | 0.566 | 4.4% |
| 150 | 1.295 | 0.161 | 0.185 | −0.014 | 0.000 | 0.001 | 0.314 | 0.233 | 0.547 | 5.4% |
| 200 | 1.211 | 0.199 | 0.229 | −0.016 | 0.000 | 0.001 | 0.261 | 0.285 | 0.546 | 6.4% |
| 300 | 1.117 | 0.274 | 0.314 | −0.020 | 0.000 | 0.001 | 0.203 | 0.365 | 0.568 | 8.3% |
| 400 | 1.064 | 0.342 | 0.388 | −0.025 | 0.000 | 0.001 | 0.169 | 0.429 | 0.598 | 10.1% |
| 500 | 1.028 | 0.404 | 0.452 | −0.031 | 0.000 | 0.001 | 0.144 | 0.484 | 0.628 | 11.8% |
| 600 | 1.004 | 0.462 | 0.510 | −0.037 | 0.000 | 0.001 | 0.125 | 0.534 | 0.659 | 13.4% |
| 750 | 0.983 | 0.543 | 0.589 | −0.046 | 0.000 | 0.000 | 0.104 | 0.601 | 0.705 | 15.8% |
| 900 | 0.975 | 0.619 | 0.661 | −0.055 | 0.000 | 0.000 | 0.088 | 0.663 | 0.752 | 18.2% |

At 300 K the principal values are 0.266, 0.322 and 1.12, and the terms between branches give 64% of the mean. From 300 to 600 K the mean goes as T to the power 0.21, where particles with a classical heat capacity would give −1. The value at 50 K hangs on few modes, and is the least sure.

With the heat capacity C, the mean conductivity gives the diffusivity κ/C, which sets how fast a change of temperature spreads, and the effusivity √(κC), which sets how much heat a surface takes up.

| T (K) | κ (W/(m K)) | C (MJ/(m³ K)) | Diffusivity (mm²/s) | Effusivity (W √s/(m² K)) |
| --- | --- | --- | --- | --- |
| 100 | 0.566 | 1.14 | 0.499 | 800 |
| 300 | 0.568 | 2.23 | 0.254 | 1130 |
| 600 | 0.659 | 2.67 | 0.247 | 1330 |

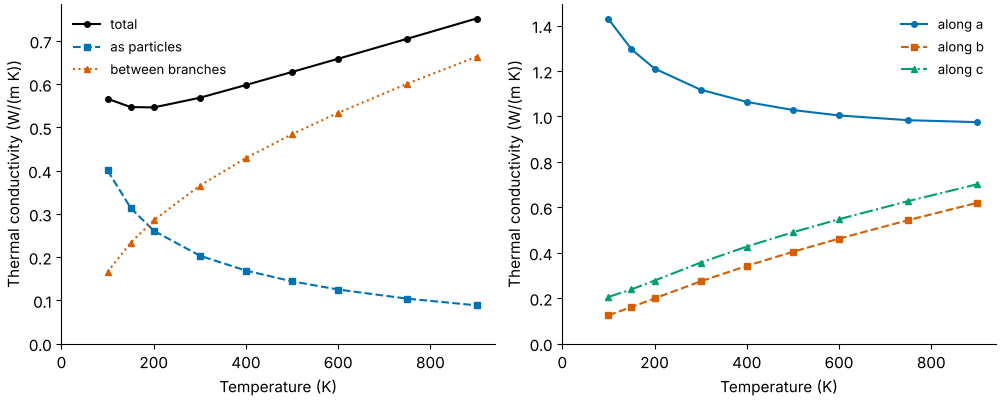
The lattice's thermal conductivity of ordering F3-8, from the first run (on a mesh, with Lorentzian lines), as the mean over directions with its two parts (left), and in total along the conventional cell's axes (right).

#### Which phonons carry it

| Frequency (THz) | Particle conductivity at 300 K (mW/(m K)) |
| --- | --- |
| 0.00 to 1.42 | 24.0 |
| 1.42 to 2.83 | 33.9 |
| 2.83 to 4.25 | 40.6 |
| 4.25 to 5.67 | 25.0 |
| 5.67 to 7.09 | 9.2 |
| 7.09 to 8.50 | 18.2 |
| 8.50 to 9.92 | 11.6 |
| 9.92 to 11.34 | 3.5 |
| 11.34 to 12.75 | 1.4 |
| 12.75 to 14.17 | 5.4 |
| 14.17 to 15.59 | 4.2 |
| 15.59 to 17.00 | 1.7 |
| 17.00 to 18.42 | 0.1 |
| 18.42 to 19.84 | 0.0 |
| 19.84 to 21.26 | 0.7 |
| 21.26 to 22.67 | 2.8 |
| 22.67 to 24.09 | 6.4 |
| 24.09 to 25.51 | 13.3 |
| 25.51 to 26.92 | 1.3 |
| 26.92 to 28.34 | 0.0 |

| Mean free path up to (nm) | Share of the particle conductivity |
| --- | --- |
| 0.12 | 1.0% |
| 0.24 | 5.5% |
| 0.48 | 24.8% |
| 0.96 | 64.0% |
| 1.9 | 93.3% |
| 3.9 | 99.1% |

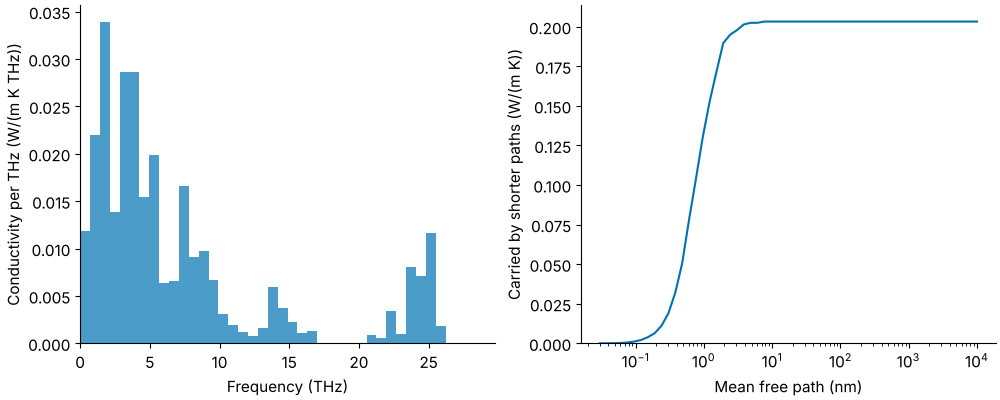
Which phonons of ordering F3-8 carry the particle part of the conductivity at 300 K, by frequency (left) and accumulated over mean free path (right). Half of it comes from under 4.5 THz, and half from paths shorter than 0.75 nm.

Walls a distance L apart add a rate of about v/L to each mode. This is the mean conductivity with them, taking the terms between branches as unchanged, beside that of an isotopically pure crystal.

| T (K) | Large crystal | L = 10 nm | L = 30 nm | L = 100 nm | L = 1,000 nm | No isotopes |
| --- | --- | --- | --- | --- | --- | --- |
| 100 | 0.566 | 0.479 | 0.531 | 0.554 | 0.565 | 0.567 |
| 300 | 0.568 | 0.552 | 0.562 | 0.567 | 0.568 | 0.571 |
| 600 | 0.659 | 0.652 | 0.656 | 0.658 | 0.659 | 0.660 |

#### Convergence

At 300 K, as means over directions in W/(m K):

| Run | Wave vectors | Range of the constants (Å) | As particles | Between branches | Total |
| --- | --- | --- | --- | --- | --- |
| Main | 112 | 5.08 | 0.203 | 0.365 | 0.568 |
| Coarser mesh | 36 | 5.08 | 0.192 | 0.358 | 0.550 |
| Coarser mesh and shorter range | 36 | 4.16 | 0.183 | 0.444 | 0.627 |

The runs' differences give an error bar on the mean at 300 K. Where the finer mesh gives more, what a mesh misses is taken to go as its spacing.

| Source | Arithmetic | Change (W/(m K)) |
| --- | --- | --- |
| Mesh, carried on to an endless one | (0.568 − 0.550)/(∛(112/36) − 1) | 0.039 |
| Range of the constants | 0.627 − 0.550 | 0.077 |

The root of the sum of their squares is 0.086 W/(m K).

A finite mesh misses the longest sound waves, and relaxation times treat collisions that keep the crystal momentum as if they resisted the flow. Both tend to make the value too low, and leaving out four-phonon scattering and defects makes it too high.

### Ordering F3-3

The structure (48 atoms in the primitive cell) is at rest in the potential, and its harmonic constants come from a supercell of 2880 atoms.

#### How anharmonic it is

Six supercells were drawn at each temperature from the harmonic phonons' own distribution of displacements, with zero-point motion and without modes under 0.3 THz. The measure is the rms of the force that the harmonic constants miss, over the rms of the whole force. The test's supercell is smaller than the phonons', and has harmonic constants of its own. Perturbation theory is taken here to be rough where that passes 0.4.

| T (K) | All atoms | F | V | Cr | Ge |
| --- | --- | --- | --- | --- | --- |
| 100 | 0.283 | 0.334 | 0.198 | 0.233 | 0.197 |
| 300 | 0.481 | 0.566 | 0.301 | 0.323 | 0.294 |
| 600 | 0.713 | 0.778 | 0.497 | 0.561 | 0.562 |

#### Third-order force constants

Each atom of the primitive cell was moved by ±0.03 Å along each axis, together with each atom within 5.14 Å of it, in a supercell of 192 atoms. That took 69,984 supercells. From the force F on a third atom, Φ = −[F(+,+) − F(+,−) − F(−,+) + F(−,−)]/(4h²), where h is the step. The constants were kept for the 38,892 ordered sets of three atoms, the first in the primitive cell, that all lie within that range of one another. They should not depend on the order of the three, and averaging over the orders changed them by 0.19%. They should also sum to zero over any one atom, since moving the whole crystal costs nothing. The cut-off breaks that rule slightly, and restoring it changed them by 0.84%.

#### Widths

A mode decays into two others, or merges with one, at a rate given by the golden rule, and its width is that rate over 2π. The sum runs over a mesh of 112 wave vectors, of which 40 are distinct, with tetrahedra for the conservation of energy. Natural isotopes add a width that doesn't depend on temperature. Widths here are full widths in THz, and a lifetime is τ = 1/(2π × width). These are the optical modes at Γ. The rule fails for a mode that is wider than its frequency, and overstates the isotopes' width in a flat branch. No separate long-range electric term is added to the phonons, so the splitting of longitudinal from transverse optical modes is missing at Γ and rough near it.

| Mode | THz | Width at 100 K | 300 K | 600 K | From isotopes | Lifetime at 300 K (ps) |
| --- | --- | --- | --- | --- | --- | --- |
| 4 | 0.43 | overdamped | overdamped | overdamped | 0.0000 | overdamped |
| 5 | 0.47 | overdamped | overdamped | overdamped | 0.0000 | overdamped |
| 6 | 0.78 | 0.5854 | overdamped | overdamped | 0.0000 | overdamped |
| 7 | 0.80 | 0.0530 | 0.1625 | 0.3258 | 0.0000 | 0.979 |
| 8 | 0.91 | 0.2253 | 0.6809 | overdamped | 0.0000 | 0.234 |
| 9 | 0.95 | 0.1154 | 0.3526 | 0.7068 | 0.0000 | 0.451 |
| 10 | 1.13 | 0.2940 | 0.8882 | overdamped | 0.0000 | 0.179 |
| 11 | 1.23 | 0.1365 | 0.4157 | 0.8329 | 0.0000 | 0.383 |
| 12 | 1.28 | 0.0743 | 0.2290 | 0.4595 | 0.0000 | 0.695 |
| 13 | 1.38 | 1.2500 | overdamped | overdamped | 0.0000 | overdamped |
| 14 | 1.41 | 0.6247 | overdamped | overdamped | 0.0001 | overdamped |
| 15 | 1.46 | 0.0769 | 0.2579 | 0.5232 | 0.0000 | 0.617 |
| 16 | 1.49 | 0.0988 | 0.3141 | 0.6331 | 0.0000 | 0.507 |
| 17 | 1.57 | 0.0880 | 0.2715 | 0.5449 | 0.0001 | 0.586 |
| 18 | 1.72 | 0.1199 | 0.3821 | 0.7708 | 0.0000 | 0.417 |
| 19 | 2.01 | 0.1283 | 0.3890 | 0.7790 | 0.0000 | 0.409 |
| 20 | 2.06 | 0.0701 | 0.2154 | 0.4322 | 0.0000 | 0.739 |
| 21 | 2.27 | 0.0739 | 0.2382 | 0.4808 | 0.0000 | 0.668 |
| 22 | 2.35 | 0.0910 | 0.2806 | 0.5634 | 0.0000 | 0.567 |
| 23 | 2.46 | 0.0994 | 0.3148 | 0.6344 | 0.0000 | 0.506 |
| 24 | 2.50 | 0.0692 | 0.2238 | 0.4519 | 0.0000 | 0.711 |
| 25 | 2.58 | 0.1237 | 0.3826 | 0.7690 | 0.0000 | 0.416 |
| 26 | 2.66 | 0.0906 | 0.2879 | 0.5806 | 0.0000 | 0.553 |
| 27 | 2.75 | 0.0563 | 0.1880 | 0.3826 | 0.0000 | 0.847 |
| 28 | 2.80 | 0.0668 | 0.2188 | 0.4429 | 0.0000 | 0.727 |
| 29 | 2.88 | 0.1842 | 0.5676 | 1.1395 | 0.0000 | 0.280 |
| 30 | 2.89 | 0.1274 | 0.3914 | 0.7862 | 0.0000 | 0.407 |
| 31 | 3.27 | 0.0658 | 0.2757 | 0.5926 | 0.0000 | 0.577 |
| 32 | 3.57 | 0.0970 | 0.3214 | 0.6534 | 0.0000 | 0.495 |
| 33 | 3.69 | 0.0860 | 0.3036 | 0.6218 | 0.0000 | 0.524 |
| 34 | 3.95 | 0.1044 | 0.3326 | 0.6733 | 0.0000 | 0.479 |
| 35 | 3.97 | 0.1163 | 0.3814 | 0.7739 | 0.0000 | 0.417 |
| 36 | 4.57 | 0.0985 | 0.3333 | 0.6817 | 0.0000 | 0.477 |
| 37 | 4.72 | 0.0466 | 0.1793 | 0.3751 | 0.0000 | 0.888 |
| 38 | 4.75 | 0.1221 | 0.4793 | 1.0061 | 0.0000 | 0.332 |
| 39 | 4.89 | 0.0501 | 0.1853 | 0.3837 | 0.0018 | 0.851 |
| 40 | 4.93 | 0.0376 | 0.1389 | 0.2872 | 0.0011 | 1.14 |
| 41 | 5.13 | 0.1009 | 0.3426 | 0.7029 | 0.0000 | 0.465 |
| 42 | 5.20 | 0.0712 | 0.2266 | 0.4619 | 0.0001 | 0.702 |
| 43 | 5.27 | 0.0761 | 0.2625 | 0.5523 | 0.0002 | 0.606 |
| 44 | 5.38 | 0.0844 | 0.3012 | 0.6186 | 0.0000 | 0.528 |
| 45 | 5.47 | 0.1082 | 0.3712 | 0.7641 | 0.0000 | 0.429 |
| 46 | 5.56 | 0.1160 | 0.3864 | 0.7876 | 0.0000 | 0.412 |
| 47 | 5.57 | 0.0596 | 0.2124 | 0.4369 | 0.0003 | 0.748 |
| 48 | 5.70 | 0.0454 | 0.1713 | 0.3589 | 0.0001 | 0.928 |
| 49 | 5.71 | 0.0528 | 0.1959 | 0.4069 | 0.0001 | 0.812 |
| 50 | 5.75 | 0.0834 | 0.3180 | 0.6619 | 0.0000 | 0.501 |
| 51 | 5.79 | 0.0670 | 0.2380 | 0.4945 | 0.0001 | 0.668 |
| 52 | 5.82 | 0.0712 | 0.2816 | 0.5952 | 0.0000 | 0.565 |
| 53 | 5.91 | 0.0720 | 0.3023 | 0.6432 | 0.0001 | 0.526 |
| 54 | 5.92 | 0.0437 | 0.1545 | 0.3214 | 0.0010 | 1.02 |
| 55 | 6.05 | 0.0794 | 0.2608 | 0.5356 | 0.0003 | 0.609 |
| 56 | 6.19 | 0.0840 | 0.2852 | 0.5844 | 0.0000 | 0.558 |
| 57 | 6.37 | 0.0776 | 0.2707 | 0.5581 | 0.0012 | 0.585 |
| 58 | 6.39 | 0.0645 | 0.1976 | 0.3997 | 0.0000 | 0.805 |
| 59 | 6.67 | 0.0554 | 0.1862 | 0.3822 | 0.0006 | 0.852 |
| 60 | 6.71 | 0.0717 | 0.2262 | 0.4604 | 0.0002 | 0.703 |
| 61 | 6.79 | 0.0675 | 0.2569 | 0.5371 | 0.0007 | 0.618 |
| 62 | 6.94 | 0.0826 | 0.2920 | 0.6033 | 0.0008 | 0.544 |
| 63 | 7.17 | 0.0547 | 0.1702 | 0.3461 | 0.0000 | 0.935 |
| 64 | 7.30 | 0.0783 | 0.2534 | 0.5159 | 0.0004 | 0.627 |
| 65 | 7.38 | 0.1130 | 0.3739 | 0.7626 | 0.0000 | 0.426 |
| 66 | 7.44 | 0.1269 | 0.3639 | 0.7302 | 0.0000 | 0.437 |
| 67 | 7.62 | 0.0836 | 0.2465 | 0.4966 | 0.0003 | 0.645 |
| 68 | 7.85 | 0.0550 | 0.1698 | 0.3455 | 0.0002 | 0.936 |
| 69 | 8.13 | 0.0466 | 0.1481 | 0.3080 | 0.0000 | 1.07 |
| 70 | 8.23 | 0.1087 | 0.3432 | 0.7053 | 0.0039 | 0.459 |
| 71 | 8.26 | 0.0893 | 0.2546 | 0.5155 | 0.0002 | 0.625 |
| 72 | 8.31 | 0.0835 | 0.2390 | 0.4803 | 0.0028 | 0.658 |
| 73 | 8.38 | 0.0681 | 0.2190 | 0.4455 | 0.0000 | 0.727 |
| 74 | 8.60 | 0.0895 | 0.3056 | 0.6434 | 0.0033 | 0.515 |
| 75 | 8.73 | 0.0528 | 0.1651 | 0.3353 | 0.0001 | 0.963 |
| 76 | 8.86 | 0.0612 | 0.1785 | 0.3601 | 0.0002 | 0.890 |
| 77 | 8.88 | 0.0763 | 0.2374 | 0.4867 | 0.0006 | 0.669 |
| 78 | 8.92 | 0.0534 | 0.1623 | 0.3291 | 0.0007 | 0.977 |
| 79 | 9.03 | 0.0839 | 0.2163 | 0.4267 | 0.0002 | 0.735 |
| 80 | 9.20 | 0.0800 | 0.2045 | 0.4033 | 0.0000 | 0.778 |
| 81 | 9.27 | 0.0461 | 0.1274 | 0.2543 | 0.0000 | 1.25 |
| 82 | 9.30 | 0.0432 | 0.1789 | 0.3820 | 0.0001 | 0.889 |
| 83 | 9.31 | 0.0640 | 0.1733 | 0.3442 | 0.0002 | 0.918 |
| 84 | 9.46 | 0.0470 | 0.1270 | 0.2529 | 0.0001 | 1.25 |
| 85 | 9.58 | 0.0607 | 0.1666 | 0.3320 | 0.0001 | 0.955 |
| 86 | 9.69 | 0.0842 | 0.2206 | 0.4375 | 0.0003 | 0.721 |
| 87 | 9.70 | 0.1273 | 0.3208 | 0.6324 | 0.0001 | 0.496 |
| 88 | 9.88 | 0.2644 | 0.6484 | 1.2701 | 0.0000 | 0.245 |
| 89 | 10.10 | 0.1451 | 0.4182 | 0.8459 | 0.0002 | 0.380 |
| 90 | 10.16 | 0.0966 | 0.2855 | 0.5774 | 0.0004 | 0.557 |
| 91 | 10.23 | 0.0829 | 0.2452 | 0.4964 | 0.0006 | 0.648 |
| 92 | 10.32 | 0.1179 | 0.3324 | 0.6699 | 0.0000 | 0.479 |
| 93 | 10.44 | 0.0960 | 0.3282 | 0.6881 | 0.0001 | 0.485 |
| 94 | 10.46 | 0.0487 | 0.1402 | 0.2844 | 0.0065 | 1.08 |
| 95 | 10.52 | 0.0647 | 0.1845 | 0.3744 | 0.0212 | 0.774 |
| 96 | 10.93 | 0.1768 | 0.5348 | 1.0945 | 0.0022 | 0.296 |
| 97 | 11.18 | 0.1967 | 0.5582 | 1.1309 | 0.0000 | 0.285 |
| 98 | 11.63 | 0.1329 | 0.4296 | 0.8802 | 0.0000 | 0.370 |
| 99 | 11.74 | 0.2794 | 0.6163 | 1.1898 | 0.0000 | 0.258 |
| 100 | 11.79 | 0.1692 | 0.3843 | 0.7460 | 0.0011 | 0.413 |
| 101 | 11.84 | 0.1700 | 0.3942 | 0.7710 | 0.0001 | 0.404 |
| 102 | 12.00 | 0.1141 | 0.2616 | 0.5094 | 0.0001 | 0.608 |
| 103 | 12.20 | 0.1698 | 0.3718 | 0.7190 | 0.0000 | 0.428 |
| 104 | 12.61 | 0.1930 | 0.4726 | 0.9433 | 0.0000 | 0.337 |
| 105 | 12.87 | 0.1732 | 0.3969 | 0.7692 | 0.0073 | 0.394 |
| 106 | 13.02 | 0.1984 | 0.4436 | 0.8572 | 0.0238 | 0.341 |
| 107 | 13.49 | 0.1177 | 0.3051 | 0.6082 | 0.0000 | 0.522 |
| 108 | 13.72 | 0.1530 | 0.3735 | 0.7345 | 0.0000 | 0.426 |
| 109 | 14.97 | 0.5736 | 1.1901 | 2.2655 | 0.0000 | 0.134 |
| 110 | 15.75 | 0.5517 | 1.0610 | 2.0040 | 0.0001 | 0.150 |
| 111 | 15.76 | 0.2003 | 0.4386 | 0.8475 | 0.0037 | 0.360 |
| 112 | 15.92 | 0.3760 | 0.7346 | 1.3831 | 0.0006 | 0.216 |
| 113 | 16.22 | 0.3233 | 0.6138 | 1.1534 | 0.0001 | 0.259 |
| 114 | 16.75 | 0.2275 | 0.4765 | 0.9088 | 0.0024 | 0.332 |
| 115 | 17.14 | 0.3458 | 0.6578 | 1.2311 | 0.0025 | 0.241 |
| 116 | 20.43 | 0.0977 | 0.1877 | 0.3480 | 0.0000 | 0.848 |
| 117 | 20.49 | 0.0587 | 0.1035 | 0.1886 | 0.0000 | 1.54 |
| 118 | 20.69 | 0.1032 | 0.1887 | 0.3480 | 0.0000 | 0.843 |
| 119 | 21.00 | 0.0825 | 0.1477 | 0.2696 | 0.0000 | 1.08 |
| 120 | 21.16 | 0.1045 | 0.1803 | 0.3261 | 0.0000 | 0.883 |
| 121 | 21.26 | 0.0886 | 0.1525 | 0.2762 | 0.0000 | 1.04 |
| 122 | 21.44 | 0.1852 | 0.3076 | 0.5496 | 0.0000 | 0.517 |
| 123 | 21.52 | 0.2630 | 0.4514 | 0.8120 | 0.0000 | 0.353 |
| 124 | 22.35 | 0.0519 | 0.1517 | 0.3049 | 0.0000 | 1.05 |
| 125 | 22.70 | 0.0495 | 0.1096 | 0.2099 | 0.0019 | 1.43 |
| 126 | 22.97 | 0.0335 | 0.0822 | 0.1601 | 0.0086 | 1.75 |
| 127 | 23.07 | 0.0681 | 0.1827 | 0.3601 | 0.0084 | 0.833 |
| 128 | 23.21 | 0.0581 | 0.1008 | 0.1820 | 0.0128 | 1.40 |
| 129 | 23.29 | 0.0391 | 0.0703 | 0.1281 | 0.0525 | 1.30 |
| 130 | 23.43 | 0.0290 | 0.0716 | 0.1392 | 0.0005 | 2.21 |
| 131 | 23.45 | 0.0414 | 0.0875 | 0.1652 | 0.0653 | 1.04 |
| 132 | 23.59 | 0.0783 | 0.1528 | 0.2832 | 0.0079 | 0.991 |
| 133 | 23.59 | 0.0446 | 0.0895 | 0.1673 | 0.0021 | 1.74 |
| 134 | 23.73 | 0.0407 | 0.0863 | 0.1632 | 0.0102 | 1.65 |
| 135 | 23.95 | 0.0458 | 0.1088 | 0.2095 | 0.0002 | 1.46 |
| 136 | 24.03 | 0.0457 | 0.1024 | 0.1959 | 0.0002 | 1.55 |
| 137 | 24.08 | 0.0449 | 0.0999 | 0.1903 | 0.0008 | 1.58 |
| 138 | 24.44 | 0.0309 | 0.0752 | 0.1453 | 0.0006 | 2.10 |
| 139 | 24.73 | 0.0364 | 0.0830 | 0.1588 | 0.0019 | 1.87 |
| 140 | 24.98 | 0.0350 | 0.0816 | 0.1564 | 0.0103 | 1.73 |
| 141 | 25.22 | 0.0397 | 0.0786 | 0.1454 | 0.0078 | 1.84 |
| 142 | 25.56 | 0.0277 | 0.0596 | 0.1120 | 0.0068 | 2.40 |
| 143 | 25.76 | 0.0326 | 0.0654 | 0.1209 | 0.0013 | 2.38 |
| 144 | 28.33 | 0.0001 | 0.0002 | 0.0003 | 0.0000 | 1008 |

Over the whole mesh at 300 K, with the branches numbered by frequency and the means weighted by heat capacity:

| Branch | Mean THz | Heat capacity (kJ/(m³ K)) | Mean speed (km/s) | Mean width (THz) | Particle conductivity (mW/(m K)) |
| --- | --- | --- | --- | --- | --- |
| 1 | 0.37 | 16.3 | 1.156 | overdamped | 1.2 |
| 2 | 0.57 | 19.9 | 0.499 | overdamped | 0.6 |
| 3 | 0.75 | 19.9 | 0.762 | overdamped | 1.5 |
| 4 | 0.87 | 20.1 | 0.730 | overdamped | 1.1 |
| 5 | 0.97 | 20.1 | 0.720 | 0.5073 | 2.4 |
| 6 | 1.08 | 20.0 | 0.751 | 0.4594 | 2.1 |
| 7 | 1.17 | 20.0 | 0.667 | 0.4585 | 2.0 |
| 8 | 1.24 | 20.0 | 0.684 | 0.4336 | 2.0 |
| 9 | 1.28 | 20.0 | 0.627 | 0.6372 | 1.6 |
| 10 | 1.36 | 20.0 | 0.506 | 0.4193 | 1.2 |
| 11 | 1.44 | 20.0 | 0.516 | 0.5057 | 0.8 |
| 12 | 1.53 | 20.0 | 0.503 | 0.7580 | 0.9 |
| 13 | 1.61 | 20.0 | 0.665 | 0.6263 | 1.5 |
| 14 | 1.72 | 20.0 | 0.682 | 0.5288 | 2.4 |
| 15 | 1.82 | 19.9 | 0.572 | 0.3411 | 1.6 |
| 16 | 1.91 | 19.9 | 0.772 | 0.2664 | 4.4 |
| 17 | 1.96 | 19.9 | 0.932 | 0.2682 | 4.7 |
| 18 | 2.06 | 19.9 | 0.674 | 0.2695 | 2.5 |
| 19 | 2.17 | 19.9 | 0.515 | 0.2825 | 1.3 |
| 20 | 2.21 | 19.9 | 0.326 | 0.3009 | 1.1 |
| 21 | 2.32 | 19.9 | 0.380 | 0.2687 | 0.9 |
| 22 | 2.44 | 19.8 | 0.434 | 0.2825 | 0.9 |
| 23 | 2.54 | 19.8 | 0.301 | 0.2809 | 0.5 |
| 24 | 2.61 | 19.8 | 0.439 | 0.2843 | 1.2 |
| 25 | 2.74 | 19.8 | 0.530 | 0.3136 | 1.6 |
| 26 | 2.94 | 19.7 | 0.979 | 0.3218 | 6.2 |
| 27 | 3.00 | 19.7 | 0.936 | 0.3431 | 6.8 |
| 28 | 3.16 | 19.7 | 0.931 | 0.2946 | 3.7 |
| 29 | 3.37 | 19.6 | 1.144 | 0.2965 | 8.4 |
| 30 | 3.44 | 19.6 | 1.190 | 0.2797 | 7.7 |
| 31 | 3.69 | 19.5 | 0.733 | 0.2916 | 2.3 |
| 32 | 3.79 | 19.5 | 0.442 | 0.3648 | 0.7 |
| 33 | 3.93 | 19.4 | 0.480 | 0.3163 | 1.1 |
| 34 | 4.06 | 19.4 | 0.407 | 0.3350 | 0.6 |
| 35 | 4.17 | 19.4 | 0.532 | 0.3315 | 1.1 |
| 36 | 4.44 | 19.3 | 0.455 | 0.2939 | 1.5 |
| 37 | 4.52 | 19.2 | 0.585 | 0.2271 | 2.0 |
| 38 | 4.58 | 19.2 | 0.580 | 0.2874 | 1.7 |
| 39 | 4.67 | 19.2 | 0.550 | 0.2836 | 1.7 |
| 40 | 4.81 | 19.1 | 0.539 | 0.2774 | 1.6 |
| 41 | 4.90 | 19.1 | 0.533 | 0.2702 | 1.5 |
| 42 | 4.98 | 19.1 | 0.633 | 0.3022 | 1.5 |
| 43 | 5.05 | 19.0 | 0.505 | 0.2718 | 1.3 |
| 44 | 5.16 | 19.0 | 0.479 | 0.2693 | 1.1 |
| 45 | 5.26 | 18.9 | 0.640 | 0.3031 | 1.9 |
| 46 | 5.34 | 18.9 | 0.489 | 0.2988 | 1.0 |
| 47 | 5.40 | 18.9 | 0.525 | 0.2612 | 1.4 |
| 48 | 5.47 | 18.9 | 0.442 | 0.2506 | 1.9 |
| 49 | 5.52 | 18.8 | 0.344 | 0.2610 | 1.3 |
| 50 | 5.65 | 18.8 | 0.312 | 0.2518 | 0.6 |
| 51 | 5.77 | 18.7 | 0.669 | 0.2820 | 1.9 |
| 52 | 5.84 | 18.7 | 0.876 | 0.2615 | 3.5 |
| 53 | 6.01 | 18.6 | 0.134 | 0.2689 | 0.1 |
| 54 | 6.06 | 18.6 | 0.205 | 0.2714 | 0.3 |
| 55 | 6.18 | 18.5 | 0.315 | 0.2376 | 1.0 |
| 56 | 6.47 | 18.4 | 0.684 | 0.3005 | 3.5 |
| 57 | 6.58 | 18.3 | 0.456 | 0.2928 | 1.4 |
| 58 | 6.66 | 18.3 | 0.706 | 0.3066 | 3.3 |
| 59 | 6.80 | 18.2 | 0.215 | 0.2705 | 0.2 |
| 60 | 6.85 | 18.2 | 0.482 | 0.2826 | 1.2 |
| 61 | 7.01 | 18.1 | 0.664 | 0.2905 | 1.8 |
| 62 | 7.10 | 18.1 | 0.435 | 0.2532 | 1.0 |
| 63 | 7.30 | 18.0 | 0.153 | 0.2660 | 0.1 |
| 64 | 7.38 | 17.9 | 0.565 | 0.2470 | 2.0 |
| 65 | 7.50 | 17.8 | 0.944 | 0.3061 | 3.4 |
| 66 | 7.65 | 17.8 | 0.400 | 0.2733 | 1.1 |
| 67 | 7.74 | 17.7 | 0.591 | 0.2615 | 1.7 |
| 68 | 7.95 | 17.6 | 0.705 | 0.2135 | 3.4 |
| 69 | 8.18 | 17.5 | 0.157 | 0.2042 | 0.2 |
| 70 | 8.23 | 17.4 | 0.105 | 0.2128 | 0.1 |
| 71 | 8.29 | 17.4 | 0.235 | 0.2492 | 0.3 |
| 72 | 8.37 | 17.3 | 0.374 | 0.2712 | 0.6 |
| 73 | 8.45 | 17.3 | 0.361 | 0.2661 | 0.5 |
| 74 | 8.59 | 17.2 | 0.275 | 0.2643 | 0.4 |
| 75 | 8.68 | 17.2 | 0.425 | 0.2278 | 1.1 |
| 76 | 8.79 | 17.1 | 0.440 | 0.2396 | 1.0 |
| 77 | 8.90 | 17.0 | 0.173 | 0.2378 | 0.2 |
| 78 | 9.03 | 16.9 | 0.443 | 0.2012 | 1.3 |
| 79 | 9.09 | 16.9 | 0.295 | 0.2049 | 0.7 |
| 80 | 9.15 | 16.9 | 0.400 | 0.2952 | 0.6 |
| 81 | 9.27 | 16.8 | 0.283 | 0.1804 | 0.7 |
| 82 | 9.31 | 16.8 | 0.167 | 0.1856 | 0.2 |
| 83 | 9.35 | 16.7 | 0.196 | 0.1843 | 0.3 |
| 84 | 9.43 | 16.7 | 0.149 | 0.1806 | 0.1 |
| 85 | 9.52 | 16.6 | 0.131 | 0.1831 | 0.1 |
| 86 | 9.60 | 16.6 | 0.210 | 0.2584 | 0.2 |
| 87 | 9.64 | 16.5 | 0.168 | 0.2606 | 0.1 |
| 88 | 9.80 | 16.4 | 0.400 | 0.2746 | 1.3 |
| 89 | 9.88 | 16.4 | 0.249 | 0.2592 | 0.4 |
| 90 | 10.02 | 16.3 | 0.233 | 0.4254 | 0.2 |
| 91 | 10.13 | 16.2 | 0.110 | 0.3806 | 0.0 |
| 92 | 10.55 | 15.9 | 0.269 | 0.2805 | 0.3 |
| 93 | 10.58 | 15.9 | 0.264 | 0.2446 | 0.3 |
| 94 | 10.62 | 15.9 | 0.286 | 0.2236 | 0.4 |
| 95 | 10.72 | 15.8 | 0.349 | 0.2321 | 0.6 |
| 96 | 11.24 | 15.5 | 0.586 | 0.5113 | 0.8 |
| 97 | 11.41 | 15.3 | 0.479 | 0.4886 | 0.5 |
| 98 | 11.66 | 15.2 | 0.123 | 0.3541 | 0.0 |
| 99 | 11.75 | 15.1 | 0.110 | 0.4155 | 0.0 |
| 100 | 11.81 | 15.0 | 0.126 | 0.3744 | 0.1 |
| 101 | 11.89 | 15.0 | 0.129 | 0.4260 | 0.0 |
| 102 | 11.96 | 14.9 | 0.154 | 0.3850 | 0.1 |
| 103 | 12.10 | 14.8 | 0.267 | 0.4460 | 0.2 |
| 104 | 12.65 | 14.4 | 0.393 | 0.4804 | 0.3 |
| 105 | 12.82 | 14.3 | 0.361 | 0.4457 | 0.4 |
| 106 | 13.28 | 14.0 | 0.938 | 0.6193 | 1.4 |
| 107 | 13.90 | 13.5 | 1.274 | 0.4338 | 3.1 |
| 108 | 14.17 | 13.3 | 1.234 | 0.4452 | 2.8 |
| 109 | 14.78 | 12.9 | 1.045 | 0.9817 | 1.0 |
| 110 | 15.49 | 12.3 | 0.780 | 0.5717 | 0.9 |
| 111 | 15.79 | 12.1 | 0.813 | 0.5120 | 1.0 |
| 112 | 16.21 | 11.8 | 0.421 | 0.5238 | 0.3 |
| 113 | 16.38 | 11.7 | 0.423 | 0.6375 | 0.3 |
| 114 | 16.67 | 11.5 | 0.448 | 0.5936 | 0.3 |
| 115 | 16.92 | 11.3 | 0.573 | 0.5418 | 0.5 |
| 116 | 20.49 | 8.8 | 0.252 | 0.2012 | 0.2 |
| 117 | 20.54 | 8.8 | 0.244 | 0.1467 | 0.2 |
| 118 | 20.72 | 8.6 | 0.086 | 0.1460 | 0.0 |
| 119 | 20.89 | 8.5 | 0.291 | 0.1492 | 0.3 |
| 120 | 20.93 | 8.5 | 0.364 | 0.1709 | 0.4 |
| 121 | 21.08 | 8.4 | 0.403 | 0.1606 | 0.6 |
| 122 | 21.36 | 8.2 | 0.171 | 0.2526 | 0.1 |
| 123 | 21.44 | 8.2 | 0.196 | 0.1832 | 0.1 |
| 124 | 22.57 | 7.5 | 0.422 | 0.1062 | 1.0 |
| 125 | 22.81 | 7.3 | 0.335 | 0.1114 | 0.5 |
| 126 | 22.96 | 7.3 | 0.305 | 0.0980 | 0.5 |
| 127 | 23.09 | 7.2 | 0.160 | 0.1098 | 0.2 |
| 128 | 23.22 | 7.1 | 0.166 | 0.1636 | 0.1 |
| 129 | 23.35 | 7.0 | 0.237 | 0.2012 | 0.2 |
| 130 | 23.45 | 7.0 | 0.216 | 0.1608 | 0.1 |
| 131 | 23.64 | 6.9 | 0.291 | 0.0956 | 0.5 |
| 132 | 23.74 | 6.8 | 0.338 | 0.0869 | 0.6 |
| 133 | 23.82 | 6.8 | 0.330 | 0.0962 | 0.6 |
| 134 | 23.92 | 6.7 | 0.383 | 0.1005 | 0.8 |
| 135 | 24.05 | 6.6 | 0.294 | 0.0806 | 0.6 |
| 136 | 24.21 | 6.5 | 0.375 | 0.0899 | 0.7 |
| 137 | 24.35 | 6.5 | 0.391 | 0.0901 | 0.9 |
| 138 | 24.59 | 6.3 | 0.480 | 0.0752 | 2.1 |
| 139 | 24.75 | 6.2 | 0.418 | 0.0947 | 0.9 |
| 140 | 25.01 | 6.1 | 0.488 | 0.0934 | 1.1 |
| 141 | 25.14 | 6.0 | 0.460 | 0.0934 | 1.2 |
| 142 | 25.35 | 5.9 | 0.631 | 0.0765 | 1.9 |
| 143 | 25.51 | 5.8 | 0.644 | 0.0686 | 2.7 |
| 144 | 28.33 | 4.5 | 0.004 | 0.0002 | 0.0 |

The heat capacity comes to 2.24 MJ/(m³ K), and the last column to 0.179 W/(m K). The mean mode moves at 0.49 km/s. Weighted by the particle conductivity, the median speed is 1.03 km/s, the median lifetime 0.62 ps and the median mean free path 0.63 nm.

#### The conductivity

Conductivities are in W/(m K). x, y and z are the Cartesian axes in which the conventional cell's unit vectors are a = (1.000, 0.001, 0.000), b = (−0.001, 1.000, −0.004), c = (−0.207, −0.300, 0.931).

| T (K) | xx | yy | zz | yz | xz | xy | Mean as particles | Mean between branches | Mean in total | Width ÷ frequency, capped at 100%, mean by heat capacity |
| --- | --- | --- | --- | --- | --- | --- | --- | --- | --- | --- |
| 50 | 1.308 | 0.166 | 0.144 | −0.019 | 0.000 | 0.001 | 0.404 | 0.135 | 0.539 | 8.7% |
| 100 | 1.340 | 0.259 | 0.244 | −0.045 | 0.000 | 0.001 | 0.346 | 0.269 | 0.615 | 8.2% |
| 150 | 1.268 | 0.359 | 0.348 | −0.069 | 0.000 | 0.001 | 0.276 | 0.382 | 0.658 | 8.7% |
| 200 | 1.223 | 0.459 | 0.452 | −0.093 | 0.000 | 0.001 | 0.231 | 0.480 | 0.711 | 9.2% |
| 300 | 1.191 | 0.657 | 0.651 | −0.140 | 0.000 | 0.001 | 0.179 | 0.653 | 0.833 | 10.6% |
| 400 | 1.188 | 0.844 | 0.834 | −0.187 | 0.000 | 0.000 | 0.148 | 0.808 | 0.955 | 12.1% |
| 500 | 1.197 | 1.020 | 1.004 | −0.234 | 0.000 | 0.000 | 0.125 | 0.948 | 1.074 | 13.8% |
| 600 | 1.213 | 1.187 | 1.162 | −0.279 | 0.000 | 0.000 | 0.108 | 1.079 | 1.187 | 15.4% |
| 750 | 1.243 | 1.421 | 1.382 | −0.346 | 0.000 | 0.000 | 0.090 | 1.259 | 1.348 | 17.8% |
| 900 | 1.276 | 1.637 | 1.583 | −0.410 | 0.000 | 0.000 | 0.076 | 1.423 | 1.499 | 20.1% |

At 300 K the principal values are 0.514, 0.794 and 1.19, and the terms between branches give 78% of the mean. From 300 to 600 K the mean goes as T to the power 0.51, where particles with a classical heat capacity would give −1. The value at 50 K hangs on few modes, and is the least sure.

With the heat capacity C, the mean conductivity gives the diffusivity κ/C, which sets how fast a change of temperature spreads, and the effusivity √(κC), which sets how much heat a surface takes up.

| T (K) | κ (W/(m K)) | C (MJ/(m³ K)) | Diffusivity (mm²/s) | Effusivity (W √s/(m² K)) |
| --- | --- | --- | --- | --- |
| 100 | 0.615 | 1.13 | 0.542 | 840 |
| 300 | 0.833 | 2.24 | 0.373 | 1360 |
| 600 | 1.19 | 2.67 | 0.445 | 1780 |

#### Which phonons carry it

| Frequency (THz) | Particle conductivity at 300 K (mW/(m K)) |
| --- | --- |
| 0.00 to 1.42 | 15.6 |
| 1.42 to 2.83 | 26.8 |
| 2.83 to 4.25 | 38.4 |
| 4.25 to 5.67 | 23.0 |
| 5.67 to 7.08 | 17.4 |
| 7.08 to 8.50 | 14.6 |
| 8.50 to 9.92 | 8.4 |
| 9.92 to 11.33 | 3.0 |
| 11.33 to 12.75 | 1.1 |
| 12.75 to 14.17 | 5.7 |
| 14.17 to 15.58 | 4.4 |
| 15.58 to 17.00 | 1.8 |
| 17.00 to 18.42 | 0.3 |
| 18.42 to 19.83 | 0.0 |
| 19.83 to 21.25 | 1.7 |
| 21.25 to 22.67 | 1.3 |
| 22.67 to 24.08 | 4.5 |
| 24.08 to 25.50 | 9.9 |
| 25.50 to 26.92 | 1.6 |
| 26.92 to 28.33 | 0.0 |

| Mean free path up to (nm) | Share of the particle conductivity |
| --- | --- |
| 0.060 | 0.3% |
| 0.12 | 1.4% |
| 0.24 | 6.8% |
| 0.48 | 32.6% |
| 0.96 | 72.8% |
| 1.9 | 96.8% |
| 3.9 | 99.5% |

Walls a distance L apart add a rate of about v/L to each mode. This is the mean conductivity with them, taking the terms between branches as unchanged, beside that of an isotopically pure crystal.

| T (K) | Large crystal | L = 10 nm | L = 30 nm | L = 100 nm | L = 1,000 nm | No isotopes |
| --- | --- | --- | --- | --- | --- | --- |
| 100 | 0.615 | 0.549 | 0.589 | 0.606 | 0.614 | 0.616 |
| 300 | 0.833 | 0.820 | 0.828 | 0.831 | 0.833 | 0.834 |
| 600 | 1.19 | 1.18 | 1.19 | 1.19 | 1.19 | 1.19 |

#### Convergence

At 300 K, as means over directions in W/(m K):

| Run | Wave vectors | Range of the constants (Å) | As particles | Between branches | Total |
| --- | --- | --- | --- | --- | --- |
| Main | 112 | 5.14 | 0.179 | 0.653 | 0.833 |
| Coarser mesh | 36 | 5.14 | 0.166 | 0.438 | 0.604 |
| Coarser mesh and shorter range | 36 | 4.22 | 0.158 | 0.691 | 0.849 |

The runs' differences give an error bar on the mean at 300 K. Where the finer mesh gives more, what a mesh misses is taken to go as its spacing.

| Source | Arithmetic | Change (W/(m K)) |
| --- | --- | --- |
| Mesh, carried on to an endless one | (0.833 − 0.604)/(∛(112/36) − 1) | 0.498 |
| Range of the constants | 0.849 − 0.604 | 0.245 |

The root of the sum of their squares is 0.555 W/(m K).

A finite mesh misses the longest sound waves, and relaxation times treat collisions that keep the crystal momentum as if they resisted the flow. Both tend to make the value too low, and leaving out four-phonon scattering and defects makes it too high.

### Ordering F3-1

The structure (48 atoms in the primitive cell) is at rest in the potential, and its harmonic constants come from a supercell of 2880 atoms.

#### How anharmonic it is

Six supercells were drawn at each temperature from the harmonic phonons' own distribution of displacements, with zero-point motion and without modes under 0.3 THz. The measure is the rms of the force that the harmonic constants miss, over the rms of the whole force. The test's supercell is smaller than the phonons', and has harmonic constants of its own. Perturbation theory is taken here to be rough where that passes 0.4.

| T (K) | All atoms | F | V | Cr | Ge |
| --- | --- | --- | --- | --- | --- |
| 100 | 0.298 | 0.358 | 0.221 | 0.162 | 0.194 |
| 300 | 0.597 | 0.693 | 0.353 | 0.278 | 0.524 |
| 600 | 0.655 | 0.729 | 0.462 | 0.422 | 0.468 |

#### Third-order force constants

Each atom of the primitive cell was moved by ±0.03 Å along each axis, together with each atom within 5.12 Å of it, in a supercell of 192 atoms. That took 69,408 supercells. From the force F on a third atom, Φ = −[F(+,+) − F(+,−) − F(−,+) + F(−,−)]/(4h²), where h is the step. The constants were kept for the 38,274 ordered sets of three atoms, the first in the primitive cell, that all lie within that range of one another. They should not depend on the order of the three, and averaging over the orders changed them by 0.19%. They should also sum to zero over any one atom, since moving the whole crystal costs nothing. The cut-off breaks that rule slightly, and restoring it changed them by 0.83%.

#### Widths

A mode decays into two others, or merges with one, at a rate given by the golden rule, and its width is that rate over 2π. The sum runs over a mesh of 112 wave vectors, of which 40 are distinct, with tetrahedra for the conservation of energy. Natural isotopes add a width that doesn't depend on temperature. Widths here are full widths in THz, and a lifetime is τ = 1/(2π × width). These are the optical modes at Γ. The rule fails for a mode that is wider than its frequency, and overstates the isotopes' width in a flat branch. No separate long-range electric term is added to the phonons, so the splitting of longitudinal from transverse optical modes is missing at Γ and rough near it.

| Mode | THz | Width at 100 K | 300 K | 600 K | From isotopes | Lifetime at 300 K (ps) |
| --- | --- | --- | --- | --- | --- | --- |
| 4 | 0.46 | 0.3504 | overdamped | overdamped | 0.0000 | overdamped |
| 5 | 0.59 | 0.1945 | overdamped | overdamped | 0.0000 | overdamped |
| 6 | 0.76 | 0.4742 | overdamped | overdamped | 0.0000 | overdamped |
| 7 | 0.80 | 0.0357 | 0.1100 | 0.2208 | 0.0000 | 1.45 |
| 8 | 0.89 | 0.0940 | 0.2866 | 0.5742 | 0.0000 | 0.555 |
| 9 | 0.92 | 0.1053 | 0.3234 | 0.6488 | 0.0000 | 0.492 |
| 10 | 1.10 | 0.2625 | 0.7923 | overdamped | 0.0000 | 0.201 |
| 11 | 1.21 | 0.1377 | 0.4181 | 0.8374 | 0.0000 | 0.381 |
| 12 | 1.24 | 0.0764 | 0.2358 | 0.4733 | 0.0000 | 0.675 |
| 13 | 1.38 | 0.2744 | 0.8226 | overdamped | 0.0000 | 0.193 |
| 14 | 1.41 | 0.1307 | 0.3979 | 0.7973 | 0.0001 | 0.400 |
| 15 | 1.44 | 0.0586 | 0.2006 | 0.4077 | 0.0000 | 0.794 |
| 16 | 1.49 | 0.0786 | 0.2519 | 0.5083 | 0.0000 | 0.632 |
| 17 | 1.55 | 0.0749 | 0.2325 | 0.4668 | 0.0001 | 0.684 |
| 18 | 1.67 | 0.0896 | 0.2930 | 0.5931 | 0.0000 | 0.543 |
| 19 | 1.99 | 0.1508 | 0.4577 | 0.9166 | 0.0000 | 0.348 |
| 20 | 2.05 | 0.0715 | 0.2195 | 0.4405 | 0.0000 | 0.725 |
| 21 | 2.26 | 0.0576 | 0.1804 | 0.3631 | 0.0000 | 0.882 |
| 22 | 2.35 | 0.0759 | 0.2358 | 0.4740 | 0.0000 | 0.675 |
| 23 | 2.48 | 0.0822 | 0.2620 | 0.5285 | 0.0000 | 0.608 |
| 24 | 2.52 | 0.0681 | 0.2217 | 0.4483 | 0.0000 | 0.718 |
| 25 | 2.59 | 0.0804 | 0.2505 | 0.5038 | 0.0000 | 0.635 |
| 26 | 2.66 | 0.0888 | 0.2784 | 0.5605 | 0.0000 | 0.572 |
| 27 | 2.70 | 0.0403 | 0.1373 | 0.2796 | 0.0000 | 1.16 |
| 28 | 2.78 | 0.0636 | 0.2135 | 0.4341 | 0.0000 | 0.745 |
| 29 | 2.87 | 0.1288 | 0.3934 | 0.7895 | 0.0000 | 0.405 |
| 30 | 2.90 | 0.1234 | 0.3813 | 0.7661 | 0.0000 | 0.417 |
| 31 | 3.29 | 0.0682 | 0.2848 | 0.6107 | 0.0000 | 0.559 |
| 32 | 3.56 | 0.0769 | 0.2552 | 0.5182 | 0.0000 | 0.624 |
| 33 | 3.71 | 0.0945 | 0.3261 | 0.6664 | 0.0000 | 0.488 |
| 34 | 3.95 | 0.0916 | 0.3070 | 0.6259 | 0.0000 | 0.518 |
| 35 | 4.01 | 0.1010 | 0.3263 | 0.6620 | 0.0000 | 0.488 |
| 36 | 4.52 | 0.1010 | 0.3456 | 0.7078 | 0.0000 | 0.460 |
| 37 | 4.73 | 0.0552 | 0.2149 | 0.4497 | 0.0000 | 0.741 |
| 38 | 4.75 | 0.0919 | 0.3460 | 0.7254 | 0.0000 | 0.460 |
| 39 | 4.92 | 0.0320 | 0.1231 | 0.2565 | 0.0011 | 1.28 |
| 40 | 4.98 | 0.0609 | 0.2016 | 0.4111 | 0.0001 | 0.789 |
| 41 | 5.14 | 0.0902 | 0.3149 | 0.6486 | 0.0000 | 0.505 |
| 42 | 5.15 | 0.0933 | 0.3104 | 0.6329 | 0.0000 | 0.513 |
| 43 | 5.17 | 0.0469 | 0.1616 | 0.3382 | 0.0005 | 0.982 |
| 44 | 5.25 | 0.0719 | 0.2414 | 0.5040 | 0.0000 | 0.659 |
| 45 | 5.45 | 0.0522 | 0.1794 | 0.3720 | 0.0003 | 0.886 |
| 46 | 5.45 | 0.1255 | 0.4164 | 0.8480 | 0.0000 | 0.382 |
| 47 | 5.57 | 0.0557 | 0.2004 | 0.4142 | 0.0003 | 0.793 |
| 48 | 5.68 | 0.0795 | 0.3044 | 0.6351 | 0.0000 | 0.523 |
| 49 | 5.73 | 0.0352 | 0.1419 | 0.2989 | 0.0001 | 1.12 |
| 50 | 5.76 | 0.0677 | 0.2702 | 0.5671 | 0.0000 | 0.589 |
| 51 | 5.80 | 0.0743 | 0.3192 | 0.6839 | 0.0000 | 0.499 |
| 52 | 5.90 | 0.0438 | 0.1512 | 0.3128 | 0.0024 | 1.04 |
| 53 | 5.98 | 0.0587 | 0.1935 | 0.3958 | 0.0002 | 0.821 |
| 54 | 5.99 | 0.0673 | 0.2389 | 0.4943 | 0.0001 | 0.666 |
| 55 | 6.04 | 0.0768 | 0.2913 | 0.6093 | 0.0001 | 0.546 |
| 56 | 6.13 | 0.0691 | 0.2199 | 0.4471 | 0.0005 | 0.722 |
| 57 | 6.37 | 0.0828 | 0.2800 | 0.5735 | 0.0001 | 0.568 |
| 58 | 6.39 | 0.0646 | 0.2016 | 0.4091 | 0.0000 | 0.789 |
| 59 | 6.70 | 0.0701 | 0.2370 | 0.4890 | 0.0000 | 0.672 |
| 60 | 6.74 | 0.0586 | 0.2158 | 0.4502 | 0.0003 | 0.737 |
| 61 | 6.89 | 0.0656 | 0.2169 | 0.4438 | 0.0007 | 0.731 |
| 62 | 6.94 | 0.0607 | 0.2240 | 0.4654 | 0.0003 | 0.710 |
| 63 | 7.18 | 0.0562 | 0.1737 | 0.3528 | 0.0000 | 0.916 |
| 64 | 7.25 | 0.0431 | 0.1360 | 0.2775 | 0.0001 | 1.17 |
| 65 | 7.34 | 0.0672 | 0.2187 | 0.4464 | 0.0000 | 0.728 |
| 66 | 7.45 | 0.0796 | 0.2399 | 0.4857 | 0.0000 | 0.663 |
| 67 | 7.78 | 0.0500 | 0.1711 | 0.3534 | 0.0001 | 0.930 |
| 68 | 7.86 | 0.0603 | 0.1841 | 0.3745 | 0.0001 | 0.864 |
| 69 | 8.01 | 0.0631 | 0.1888 | 0.3821 | 0.0000 | 0.843 |
| 70 | 8.16 | 0.0633 | 0.1845 | 0.3741 | 0.0000 | 0.863 |
| 71 | 8.23 | 0.1002 | 0.2849 | 0.5718 | 0.0011 | 0.557 |
| 72 | 8.30 | 0.0846 | 0.2536 | 0.5141 | 0.0029 | 0.620 |
| 73 | 8.39 | 0.0640 | 0.2065 | 0.4203 | 0.0000 | 0.771 |
| 74 | 8.55 | 0.0489 | 0.1569 | 0.3242 | 0.0035 | 0.992 |
| 75 | 8.72 | 0.0757 | 0.2201 | 0.4436 | 0.0001 | 0.723 |
| 76 | 8.85 | 0.0507 | 0.1623 | 0.3339 | 0.0002 | 0.980 |
| 77 | 8.87 | 0.0639 | 0.2137 | 0.4453 | 0.0011 | 0.741 |
| 78 | 8.96 | 0.0580 | 0.1640 | 0.3293 | 0.0001 | 0.970 |
| 79 | 9.10 | 0.0712 | 0.1860 | 0.3673 | 0.0000 | 0.856 |
| 80 | 9.20 | 0.0716 | 0.1751 | 0.3429 | 0.0006 | 0.906 |
| 81 | 9.29 | 0.0394 | 0.1030 | 0.2036 | 0.0001 | 1.54 |
| 82 | 9.30 | 0.0451 | 0.1770 | 0.3757 | 0.0001 | 0.899 |
| 83 | 9.31 | 0.0527 | 0.1479 | 0.2956 | 0.0003 | 1.07 |
| 84 | 9.41 | 0.0625 | 0.1614 | 0.3192 | 0.0002 | 0.985 |
| 85 | 9.60 | 0.0899 | 0.2412 | 0.4782 | 0.0000 | 0.660 |
| 86 | 9.65 | 0.0976 | 0.2582 | 0.5119 | 0.0008 | 0.615 |
| 87 | 9.68 | 0.1265 | 0.3137 | 0.6163 | 0.0004 | 0.507 |
| 88 | 9.89 | 0.2238 | 0.5572 | 1.0940 | 0.0000 | 0.286 |
| 89 | 10.11 | 0.0896 | 0.2787 | 0.5693 | 0.0002 | 0.571 |
| 90 | 10.16 | 0.1099 | 0.3247 | 0.6559 | 0.0003 | 0.490 |
| 91 | 10.24 | 0.1724 | 0.4443 | 0.8800 | 0.0005 | 0.358 |
| 92 | 10.33 | 0.0869 | 0.2461 | 0.4970 | 0.0000 | 0.647 |
| 93 | 10.44 | 0.1047 | 0.3106 | 0.6369 | 0.0001 | 0.512 |
| 94 | 10.45 | 0.0528 | 0.1578 | 0.3223 | 0.0178 | 0.906 |
| 95 | 10.53 | 0.0549 | 0.1598 | 0.3247 | 0.0303 | 0.837 |
| 96 | 10.94 | 0.1123 | 0.3477 | 0.7144 | 0.0000 | 0.458 |
| 97 | 11.13 | 0.1751 | 0.5086 | 1.0335 | 0.0000 | 0.313 |
| 98 | 11.66 | 0.1449 | 0.4539 | 0.9264 | 0.0000 | 0.351 |
| 99 | 11.70 | 0.1579 | 0.3948 | 0.7800 | 0.0000 | 0.403 |
| 100 | 11.73 | 0.1181 | 0.3102 | 0.6199 | 0.0004 | 0.512 |
| 101 | 11.81 | 0.1567 | 0.3760 | 0.7376 | 0.0000 | 0.423 |
| 102 | 11.98 | 0.1006 | 0.2383 | 0.4669 | 0.0002 | 0.667 |
| 103 | 12.22 | 0.1842 | 0.4134 | 0.8051 | 0.0000 | 0.385 |
| 104 | 12.61 | 0.2967 | 0.6802 | 1.3359 | 0.0000 | 0.234 |
| 105 | 12.87 | 0.1839 | 0.4500 | 0.8816 | 0.0059 | 0.349 |
| 106 | 12.99 | 0.1759 | 0.4034 | 0.7826 | 0.0162 | 0.379 |
| 107 | 13.70 | 0.1619 | 0.3819 | 0.7494 | 0.0000 | 0.417 |
| 108 | 13.72 | 0.2228 | 0.5155 | 1.0054 | 0.0000 | 0.309 |
| 109 | 14.97 | 0.6406 | 1.3072 | 2.4813 | 0.0000 | 0.122 |
| 110 | 15.75 | 0.1232 | 0.2928 | 0.5800 | 0.0002 | 0.543 |
| 111 | 15.79 | 0.1101 | 0.2621 | 0.5140 | 0.0011 | 0.605 |
| 112 | 16.11 | 0.3187 | 0.6209 | 1.1749 | 0.0000 | 0.256 |
| 113 | 16.29 | 0.3748 | 0.7419 | 1.4111 | 0.0001 | 0.215 |
| 114 | 16.59 | 0.2196 | 0.4534 | 0.8695 | 0.0020 | 0.349 |
| 115 | 16.98 | 0.2571 | 0.4893 | 0.9151 | 0.0007 | 0.325 |
| 116 | 20.46 | 0.0398 | 0.0759 | 0.1415 | 0.0000 | 2.10 |
| 117 | 20.47 | 0.0671 | 0.1176 | 0.2139 | 0.0000 | 1.35 |
| 118 | 20.71 | 0.1084 | 0.2071 | 0.3868 | 0.0000 | 0.769 |
| 119 | 20.97 | 0.0789 | 0.1414 | 0.2581 | 0.0000 | 1.13 |
| 120 | 21.17 | 0.1133 | 0.1955 | 0.3529 | 0.0000 | 0.814 |
| 121 | 21.25 | 0.0999 | 0.1667 | 0.2997 | 0.0000 | 0.955 |
| 122 | 21.43 | 0.2438 | 0.4178 | 0.7518 | 0.0000 | 0.381 |
| 123 | 21.52 | 0.1514 | 0.2588 | 0.4654 | 0.0000 | 0.615 |
| 124 | 22.35 | 0.0538 | 0.1664 | 0.3372 | 0.0000 | 0.956 |
| 125 | 22.71 | 0.0365 | 0.0707 | 0.1317 | 0.0095 | 1.98 |
| 126 | 22.98 | 0.0305 | 0.0631 | 0.1188 | 0.0025 | 2.43 |
| 127 | 22.98 | 0.0276 | 0.0587 | 0.1112 | 0.0233 | 1.94 |
| 128 | 23.23 | 0.0475 | 0.0823 | 0.1485 | 0.0215 | 1.53 |
| 129 | 23.31 | 0.0397 | 0.0682 | 0.1229 | 0.1891 | 0.619 |
| 130 | 23.42 | 0.0419 | 0.0738 | 0.1337 | 0.0605 | 1.19 |
| 131 | 23.48 | 0.0298 | 0.0723 | 0.1402 | 0.0003 | 2.19 |
| 132 | 23.62 | 0.0549 | 0.0999 | 0.1825 | 0.0059 | 1.51 |
| 133 | 23.70 | 0.0281 | 0.0604 | 0.1144 | 0.0101 | 2.26 |
| 134 | 23.77 | 0.0324 | 0.0753 | 0.1452 | 0.0000 | 2.11 |
| 135 | 23.98 | 0.0340 | 0.0769 | 0.1470 | 0.0001 | 2.07 |
| 136 | 24.07 | 0.0348 | 0.0787 | 0.1508 | 0.0002 | 2.02 |
| 137 | 24.16 | 0.0346 | 0.0905 | 0.1774 | 0.0001 | 1.76 |
| 138 | 24.41 | 0.0444 | 0.1025 | 0.1963 | 0.0018 | 1.53 |
| 139 | 24.78 | 0.0166 | 0.0379 | 0.0723 | 0.0022 | 3.97 |
| 140 | 24.93 | 0.0258 | 0.0542 | 0.1018 | 0.0040 | 2.73 |
| 141 | 25.26 | 0.0435 | 0.0885 | 0.1644 | 0.0087 | 1.64 |
| 142 | 25.58 | 0.0290 | 0.0647 | 0.1223 | 0.0054 | 2.27 |
| 143 | 25.76 | 0.0333 | 0.0664 | 0.1226 | 0.0025 | 2.31 |
| 144 | 28.33 | 0.0001 | 0.0001 | 0.0002 | 0.0000 | 1229 |

Over the whole mesh at 300 K, with the branches numbered by frequency and the means weighted by heat capacity:

| Branch | Mean THz | Heat capacity (kJ/(m³ K)) | Mean speed (km/s) | Mean width (THz) | Particle conductivity (mW/(m K)) |
| --- | --- | --- | --- | --- | --- |
| 1 | 0.44 | 16.3 | 1.127 | overdamped | 3.8 |
| 2 | 0.57 | 19.9 | 0.483 | overdamped | 1.9 |
| 3 | 0.75 | 19.9 | 0.751 | 0.4305 | 2.2 |
| 4 | 0.87 | 20.1 | 0.639 | 0.7380 | 1.1 |
| 5 | 0.96 | 20.1 | 0.650 | 0.4440 | 2.2 |
| 6 | 1.07 | 20.0 | 0.752 | 0.4184 | 2.2 |
| 7 | 1.16 | 20.0 | 0.711 | 0.6370 | 1.3 |
| 8 | 1.23 | 20.0 | 0.725 | 0.4844 | 2.3 |
| 9 | 1.27 | 20.0 | 0.559 | 0.7924 | 1.4 |
| 10 | 1.35 | 20.0 | 0.501 | 0.3482 | 1.2 |
| 11 | 1.42 | 20.0 | 0.539 | 0.5014 | 0.8 |
| 12 | 1.53 | 20.0 | 0.592 | 0.4454 | 1.4 |
| 13 | 1.60 | 20.0 | 0.682 | 0.5282 | 1.8 |
| 14 | 1.71 | 20.0 | 0.715 | 0.3387 | 3.2 |
| 15 | 1.80 | 20.0 | 0.566 | 0.3333 | 1.7 |
| 16 | 1.89 | 19.9 | 0.692 | 0.2517 | 3.8 |
| 17 | 1.95 | 19.9 | 0.924 | 0.2642 | 4.4 |
| 18 | 2.04 | 19.9 | 0.777 | 0.2540 | 3.8 |
| 19 | 2.14 | 19.9 | 0.562 | 0.2589 | 2.1 |
| 20 | 2.19 | 19.9 | 0.314 | 0.3159 | 1.1 |
| 21 | 2.32 | 19.9 | 0.381 | 0.2575 | 0.9 |
| 22 | 2.44 | 19.8 | 0.389 | 0.2465 | 0.8 |
| 23 | 2.55 | 19.8 | 0.330 | 0.2506 | 0.6 |
| 24 | 2.63 | 19.8 | 0.439 | 0.2589 | 1.3 |
| 25 | 2.76 | 19.8 | 0.522 | 0.3119 | 1.8 |
| 26 | 2.92 | 19.7 | 0.906 | 0.2854 | 5.7 |
| 27 | 3.00 | 19.7 | 0.917 | 0.3457 | 6.9 |
| 28 | 3.14 | 19.7 | 0.965 | 0.3231 | 3.6 |
| 29 | 3.34 | 19.6 | 1.255 | 0.2641 | 9.8 |
| 30 | 3.43 | 19.6 | 1.118 | 0.2686 | 8.3 |
| 31 | 3.69 | 19.5 | 0.658 | 0.2946 | 2.1 |
| 32 | 3.79 | 19.5 | 0.375 | 0.2967 | 0.7 |
| 33 | 3.93 | 19.4 | 0.512 | 0.3230 | 1.3 |
| 34 | 4.06 | 19.4 | 0.360 | 0.3224 | 0.5 |
| 35 | 4.19 | 19.4 | 0.414 | 0.2877 | 0.8 |
| 36 | 4.41 | 19.3 | 0.434 | 0.3026 | 1.4 |
| 37 | 4.52 | 19.2 | 0.593 | 0.2298 | 2.3 |
| 38 | 4.58 | 19.2 | 0.588 | 0.2551 | 2.0 |
| 39 | 4.67 | 19.2 | 0.623 | 0.2675 | 1.9 |
| 40 | 4.80 | 19.1 | 0.462 | 0.2718 | 1.3 |
| 41 | 4.89 | 19.1 | 0.491 | 0.2325 | 1.6 |
| 42 | 4.92 | 19.1 | 0.675 | 0.2640 | 2.1 |
| 43 | 4.99 | 19.1 | 0.660 | 0.2687 | 1.9 |
| 44 | 5.12 | 19.0 | 0.493 | 0.2643 | 1.1 |
| 45 | 5.25 | 19.0 | 0.524 | 0.2882 | 1.9 |
| 46 | 5.32 | 18.9 | 0.358 | 0.2758 | 0.7 |
| 47 | 5.39 | 18.9 | 0.552 | 0.2520 | 1.5 |
| 48 | 5.47 | 18.9 | 0.469 | 0.2313 | 1.8 |
| 49 | 5.57 | 18.8 | 0.446 | 0.2461 | 1.1 |
| 50 | 5.66 | 18.8 | 0.314 | 0.2385 | 0.6 |
| 51 | 5.80 | 18.7 | 0.688 | 0.2855 | 2.2 |
| 52 | 5.85 | 18.7 | 0.863 | 0.2453 | 3.4 |
| 53 | 6.02 | 18.6 | 0.184 | 0.2467 | 0.2 |
| 54 | 6.09 | 18.6 | 0.221 | 0.2452 | 0.3 |
| 55 | 6.19 | 18.5 | 0.308 | 0.2292 | 1.0 |
| 56 | 6.47 | 18.4 | 0.700 | 0.2902 | 3.3 |
| 57 | 6.56 | 18.3 | 0.400 | 0.3010 | 1.0 |
| 58 | 6.66 | 18.3 | 0.597 | 0.2606 | 2.2 |
| 59 | 6.83 | 18.2 | 0.428 | 0.2766 | 1.3 |
| 60 | 6.94 | 18.2 | 0.501 | 0.2468 | 1.2 |
| 61 | 7.06 | 18.1 | 0.266 | 0.2186 | 0.5 |
| 62 | 7.10 | 18.1 | 0.389 | 0.2224 | 1.0 |
| 63 | 7.30 | 18.0 | 0.195 | 0.2203 | 0.3 |
| 64 | 7.38 | 17.9 | 0.586 | 0.2208 | 2.3 |
| 65 | 7.51 | 17.8 | 0.805 | 0.2673 | 3.0 |
| 66 | 7.65 | 17.8 | 0.395 | 0.2493 | 0.8 |
| 67 | 7.79 | 17.7 | 0.661 | 0.2473 | 1.9 |
| 68 | 7.94 | 17.6 | 0.745 | 0.2386 | 3.0 |
| 69 | 8.09 | 17.5 | 0.224 | 0.2163 | 0.3 |
| 70 | 8.20 | 17.4 | 0.096 | 0.1867 | 0.1 |
| 71 | 8.29 | 17.4 | 0.204 | 0.2695 | 0.2 |
| 72 | 8.36 | 17.4 | 0.191 | 0.2575 | 0.2 |
| 73 | 8.45 | 17.3 | 0.253 | 0.2459 | 0.3 |
| 74 | 8.56 | 17.2 | 0.419 | 0.2703 | 0.8 |
| 75 | 8.69 | 17.1 | 0.412 | 0.2310 | 0.9 |
| 76 | 8.79 | 17.1 | 0.382 | 0.2244 | 0.9 |
| 77 | 8.95 | 17.0 | 0.342 | 0.2143 | 0.7 |
| 78 | 9.02 | 16.9 | 0.163 | 0.1906 | 0.2 |
| 79 | 9.12 | 16.9 | 0.461 | 0.2739 | 1.0 |
| 80 | 9.16 | 16.9 | 0.221 | 0.1915 | 0.4 |
| 81 | 9.23 | 16.8 | 0.260 | 0.2011 | 0.5 |
| 82 | 9.29 | 16.8 | 0.262 | 0.2005 | 0.5 |
| 83 | 9.34 | 16.7 | 0.141 | 0.1785 | 0.2 |
| 84 | 9.39 | 16.7 | 0.227 | 0.1804 | 0.3 |
| 85 | 9.53 | 16.6 | 0.140 | 0.2095 | 0.1 |
| 86 | 9.57 | 16.6 | 0.152 | 0.2213 | 0.1 |
| 87 | 9.65 | 16.5 | 0.197 | 0.2606 | 0.2 |
| 88 | 9.79 | 16.4 | 0.462 | 0.2787 | 1.6 |
| 89 | 9.88 | 16.4 | 0.375 | 0.2377 | 1.1 |
| 90 | 10.03 | 16.3 | 0.176 | 0.4004 | 0.1 |
| 91 | 10.13 | 16.2 | 0.107 | 0.3485 | 0.0 |
| 92 | 10.56 | 15.9 | 0.277 | 0.2434 | 0.4 |
| 93 | 10.60 | 15.9 | 0.300 | 0.2746 | 0.4 |
| 94 | 10.62 | 15.9 | 0.268 | 0.2268 | 0.3 |
| 95 | 10.72 | 15.8 | 0.333 | 0.2326 | 0.6 |
| 96 | 11.22 | 15.5 | 0.557 | 0.5025 | 0.7 |
| 97 | 11.37 | 15.4 | 0.463 | 0.4479 | 0.5 |
| 98 | 11.64 | 15.2 | 0.219 | 0.4959 | 0.1 |
| 99 | 11.74 | 15.1 | 0.133 | 0.3639 | 0.1 |
| 100 | 11.78 | 15.1 | 0.201 | 0.4025 | 0.1 |
| 101 | 11.86 | 15.0 | 0.146 | 0.3850 | 0.1 |
| 102 | 11.94 | 15.0 | 0.171 | 0.3335 | 0.1 |
| 103 | 12.11 | 14.8 | 0.240 | 0.4413 | 0.1 |
| 104 | 12.65 | 14.4 | 0.352 | 0.4697 | 0.3 |
| 105 | 12.80 | 14.3 | 0.330 | 0.4168 | 0.3 |
| 106 | 13.28 | 14.0 | 1.001 | 0.5269 | 1.8 |
| 107 | 14.05 | 13.4 | 1.253 | 0.4478 | 3.0 |
| 108 | 14.22 | 13.3 | 1.175 | 0.4717 | 2.6 |
| 109 | 14.79 | 12.9 | 1.049 | 0.8256 | 1.2 |
| 110 | 15.75 | 12.1 | 0.709 | 0.4923 | 0.8 |
| 111 | 15.89 | 12.0 | 0.629 | 0.5476 | 0.7 |
| 112 | 16.17 | 11.8 | 0.509 | 0.5235 | 0.5 |
| 113 | 16.33 | 11.7 | 0.225 | 0.5859 | 0.1 |
| 114 | 16.55 | 11.6 | 0.599 | 0.6245 | 0.6 |
| 115 | 16.70 | 11.4 | 0.582 | 0.6015 | 0.5 |
| 116 | 20.52 | 8.8 | 0.213 | 0.1360 | 0.2 |
| 117 | 20.53 | 8.8 | 0.244 | 0.1422 | 0.2 |
| 118 | 20.74 | 8.6 | 0.079 | 0.1420 | 0.0 |
| 119 | 20.88 | 8.5 | 0.236 | 0.1893 | 0.2 |
| 120 | 20.93 | 8.5 | 0.325 | 0.1682 | 0.3 |
| 121 | 21.09 | 8.4 | 0.411 | 0.1461 | 0.6 |
| 122 | 21.35 | 8.2 | 0.269 | 0.2894 | 0.1 |
| 123 | 21.43 | 8.2 | 0.196 | 0.2148 | 0.1 |
| 124 | 22.58 | 7.5 | 0.411 | 0.0937 | 1.2 |
| 125 | 22.82 | 7.3 | 0.341 | 0.0867 | 0.7 |
| 126 | 22.99 | 7.2 | 0.278 | 0.0739 | 0.5 |
| 127 | 23.10 | 7.2 | 0.253 | 0.0827 | 0.4 |
| 128 | 23.22 | 7.1 | 0.225 | 0.1131 | 0.2 |
| 129 | 23.32 | 7.0 | 0.147 | 0.1708 | 0.1 |
| 130 | 23.42 | 7.0 | 0.238 | 0.1498 | 0.2 |
| 131 | 23.55 | 6.9 | 0.250 | 0.0961 | 0.4 |
| 132 | 23.75 | 6.8 | 0.258 | 0.0752 | 0.4 |
| 133 | 23.87 | 6.7 | 0.400 | 0.0860 | 0.9 |
| 134 | 23.98 | 6.7 | 0.253 | 0.0869 | 0.5 |
| 135 | 24.16 | 6.6 | 0.402 | 0.0822 | 1.1 |
| 136 | 24.27 | 6.5 | 0.375 | 0.0849 | 0.7 |
| 137 | 24.44 | 6.4 | 0.491 | 0.0929 | 1.2 |
| 138 | 24.64 | 6.3 | 0.442 | 0.0816 | 1.6 |
| 139 | 24.79 | 6.2 | 0.487 | 0.0730 | 1.2 |
| 140 | 24.99 | 6.1 | 0.546 | 0.0707 | 2.4 |
| 141 | 25.14 | 6.0 | 0.449 | 0.0834 | 1.0 |
| 142 | 25.36 | 5.9 | 0.604 | 0.0705 | 1.9 |
| 143 | 25.51 | 5.9 | 0.636 | 0.0728 | 2.2 |
| 144 | 28.33 | 4.5 | 0.004 | 0.0002 | 0.0 |

The heat capacity comes to 2.24 MJ/(m³ K), and the last column to 0.189 W/(m K). The mean mode moves at 0.48 km/s. Weighted by the particle conductivity, the median speed is 1.05 km/s, the median lifetime 0.64 ps and the median mean free path 0.67 nm.

#### The conductivity

Conductivities are in W/(m K). x, y and z are the Cartesian axes in which the conventional cell's unit vectors are a = (1.000, 0.001, 0.000), b = (−0.001, 1.000, 0.001), c = (−0.207, −0.300, 0.931).

| T (K) | xx | yy | zz | yz | xz | xy | Mean as particles | Mean between branches | Mean in total | Width ÷ frequency, capped at 100%, mean by heat capacity |
| --- | --- | --- | --- | --- | --- | --- | --- | --- | --- | --- |
| 50 | 1.366 | 0.148 | 0.115 | −0.005 | 0.000 | 0.001 | 0.454 | 0.089 | 0.543 | 5.4% |
| 100 | 1.348 | 0.166 | 0.150 | −0.013 | 0.000 | 0.001 | 0.372 | 0.183 | 0.554 | 6.5% |
| 150 | 1.240 | 0.204 | 0.196 | −0.019 | 0.000 | 0.001 | 0.293 | 0.254 | 0.547 | 7.6% |
| 200 | 1.170 | 0.248 | 0.245 | −0.025 | 0.000 | 0.001 | 0.243 | 0.311 | 0.554 | 8.5% |
| 300 | 1.095 | 0.337 | 0.338 | −0.037 | 0.000 | 0.001 | 0.189 | 0.401 | 0.590 | 10.2% |
| 400 | 1.056 | 0.420 | 0.422 | −0.048 | 0.000 | 0.000 | 0.156 | 0.477 | 0.633 | 11.8% |
| 500 | 1.033 | 0.498 | 0.497 | −0.059 | 0.000 | 0.000 | 0.132 | 0.544 | 0.676 | 13.4% |
| 600 | 1.020 | 0.572 | 0.566 | −0.070 | 0.000 | 0.000 | 0.114 | 0.605 | 0.719 | 14.9% |
| 750 | 1.014 | 0.677 | 0.662 | −0.085 | 0.000 | 0.000 | 0.095 | 0.690 | 0.784 | 17.3% |
| 900 | 1.018 | 0.776 | 0.751 | −0.101 | 0.000 | 0.000 | 0.081 | 0.768 | 0.849 | 19.6% |

At 300 K the principal values are 0.301, 0.375 and 1.09, and the terms between branches give 68% of the mean. From 300 to 600 K the mean goes as T to the power 0.29, where particles with a classical heat capacity would give −1. The value at 50 K hangs on few modes, and is the least sure.

With the heat capacity C, the mean conductivity gives the diffusivity κ/C, which sets how fast a change of temperature spreads, and the effusivity √(κC), which sets how much heat a surface takes up.

| T (K) | κ (W/(m K)) | C (MJ/(m³ K)) | Diffusivity (mm²/s) | Effusivity (W √s/(m² K)) |
| --- | --- | --- | --- | --- |
| 100 | 0.554 | 1.14 | 0.488 | 790 |
| 300 | 0.590 | 2.24 | 0.264 | 1150 |
| 600 | 0.719 | 2.67 | 0.270 | 1390 |

#### Which phonons carry it

| Frequency (THz) | Particle conductivity at 300 K (mW/(m K)) |
| --- | --- |
| 0.00 to 1.42 | 19.9 |
| 1.42 to 2.83 | 29.7 |
| 2.83 to 4.25 | 39.6 |
| 4.25 to 5.67 | 24.4 |
| 5.67 to 7.08 | 15.5 |
| 7.08 to 8.50 | 13.5 |
| 8.50 to 9.92 | 9.1 |
| 9.92 to 11.33 | 2.9 |
| 11.33 to 12.75 | 1.2 |
| 12.75 to 14.17 | 4.0 |
| 14.17 to 15.58 | 5.2 |
| 15.58 to 17.00 | 2.8 |
| 17.00 to 18.42 | 0.0 |
| 18.42 to 19.83 | 0.0 |
| 19.83 to 21.25 | 1.5 |
| 21.25 to 22.66 | 1.4 |
| 22.66 to 24.08 | 4.5 |
| 24.08 to 25.50 | 11.9 |
| 25.50 to 26.91 | 1.4 |
| 26.91 to 28.33 | 0.0 |

| Mean free path up to (nm) | Share of the particle conductivity |
| --- | --- |
| 0.12 | 1.3% |
| 0.24 | 6.1% |
| 0.48 | 29.5% |
| 0.96 | 73.4% |
| 1.9 | 96.8% |
| 3.9 | 99.0% |

Walls a distance L apart add a rate of about v/L to each mode. This is the mean conductivity with them, taking the terms between branches as unchanged, beside that of an isotopically pure crystal.

| T (K) | Large crystal | L = 10 nm | L = 30 nm | L = 100 nm | L = 1,000 nm | No isotopes |
| --- | --- | --- | --- | --- | --- | --- |
| 100 | 0.554 | 0.480 | 0.524 | 0.545 | 0.553 | 0.556 |
| 300 | 0.590 | 0.576 | 0.585 | 0.589 | 0.590 | 0.592 |
| 600 | 0.719 | 0.714 | 0.718 | 0.719 | 0.719 | 0.721 |

#### Convergence

At 300 K, as means over directions in W/(m K):

| Run | Wave vectors | Range of the constants (Å) | As particles | Between branches | Total |
| --- | --- | --- | --- | --- | --- |
| Main | 112 | 5.12 | 0.189 | 0.401 | 0.590 |
| Coarser mesh | 36 | 5.12 | 0.173 | 0.372 | 0.546 |
| Coarser mesh and shorter range | 36 | 4.20 | 0.170 | 0.392 | 0.562 |

The runs' differences give an error bar on the mean at 300 K. Where the finer mesh gives more, what a mesh misses is taken to go as its spacing.

| Source | Arithmetic | Change (W/(m K)) |
| --- | --- | --- |
| Mesh, carried on to an endless one | (0.590 − 0.546)/(∛(112/36) − 1) | 0.096 |
| Range of the constants | 0.562 − 0.546 | 0.016 |

The root of the sum of their squares is 0.097 W/(m K).

A finite mesh misses the longest sound waves, and relaxation times treat collisions that keep the crystal momentum as if they resisted the flow. Both tend to make the value too low, and leaving out four-phonon scattering and defects makes it too high.

### The polymorph's values

| T (K) | Mean over directions (W/(m K)) | Share from coherence between branches | Spread among orderings |
| --- | --- | --- | --- |
| 100 | 0.580 | 34% | 0.024 |
| 200 | 0.599 | 58% | 0.076 |
| 300 | 0.654 | 70% | 0.12 |
| 600 | 0.832 | 86% | 0.24 |
| 900 | 0.998 | 92% | 0.34 |

At 300 K the mean is 0.65 ± 0.24 W/(m K). That bar is the mean's alone, and covers the mesh and the range of the third-order constants, but those constants weren't tested against DFT for ordering F3-8, ordering F3-3 or ordering F3-1. It doesn't cover the harmonic supercell's size, four-phonon scattering, the shift of frequencies with temperature or defects, which may matter more.

At 300 K ordering F3-8 conducts 1.12, 0.274 and 0.356 W/(m K) along its conventional axes a, b and c. Half of its particle part comes from mean free paths under 0.75 nm, and grains of 30 nm would bring the average over the orderings down to 0.649 W/(m K).

The error bar is the weighted mean of the orderings' own, which are 0.086 for ordering F3-8, 0.555 for ordering F3-3 and 0.097 for ordering F3-1. The formula for the coherence counts beating within one layer, chain or molecular unit as flow, even where no force joins that unit to the next. So it can overstate the conductivity across weak bonds, and with it the mean, which the bar doesn't cover. In ordering F3-8 the modes' widths at 300 K average 8% of their frequencies, counting none as over 100%, and modes wider than their frequency hold 0.5% of the heat capacity. The theory takes the widths to be small, so the value is far rougher than its bar. In ordering F3-3 a coarser mesh changes the value at 300 K by −28%, so it isn't converged to better than that. In ordering F3-3 a shorter range for the third-order constants changes the value by 41%, so it isn't converged in that range. In ordering F3-3 the modes' widths at 300 K average 11% of their frequencies, counting none as over 100%, and modes wider than their frequency hold 3.1% of the heat capacity. The theory takes the widths to be small, so the value is far rougher than its bar. In ordering F3-1 the modes' widths at 300 K average 10% of their frequencies, counting none as over 100%, and modes wider than their frequency hold 2.5% of the heat capacity. The theory takes the widths to be small, so the value is far rougher than its bar. With the force constants interpolated between the supercell's own wave vectors, ordering F3-8 has imaginary modes down to 0.23i THz, which are left out of any sum that meets them. At q = (0, −1/2, −1/2) in the conventional cell's reciprocal axes, interpolation gives 0.17i THz, and a supercell that holds that wave vector gives 0.19i THz. So the potential has a weak instability there, and values that hang on the lowest modes are unsure. The potential has no spins, so magnetic order, its heat capacity and its coupling to the lattice are left out. With the force constants interpolated between the supercell's own wave vectors, ordering F3-3 has imaginary modes down to 0.40i THz, which are left out of any sum that meets them. At q = (0, 1/2, 1/2) in the conventional cell's reciprocal axes, interpolation gives 0.39i THz, and a supercell that holds that wave vector gives 0.23i THz. So the potential has a weak instability there, and values that hang on the lowest modes are unsure. With the force constants interpolated between the supercell's own wave vectors, ordering F3-1 has imaginary modes down to 0.42i THz, which are left out of any sum that meets them. At q = (0, 1/2, 1/2) in the conventional cell's reciprocal axes, interpolation gives 0.42i THz, and a supercell that holds that wave vector gives 0.24i THz. So the potential has a weak instability there, and values that hang on the lowest modes are unsure. In ordering F3-8 51% of the rms force at 300 K isn't harmonic, so its values at that temperature and above are rough. In ordering F3-3 48% of the rms force at 300 K isn't harmonic, so its values at that temperature and above are rough. In ordering F3-1 60% of the rms force at 300 K isn't harmonic, so its values at that temperature and above are rough. No separate long-range electric term is added to the phonons, so the splitting of longitudinal from transverse optical modes is missing at Γ and rough near it. The values are for a perfect crystal, and assume that the phase survives at each temperature.

These values are the first run's, whose Lorentzian lines overstate the terms between branches. Those of the later run, with no mesh and with damped oscillators, replace them.

## Inelastic neutron scattering of polymorph F3

The phonons here are calculated in the learned interatomic potential that was used for the structure search.

A neutron that creates a phonon loses that phonon's energy, so the scattering at each momentum transfer Q maps the spectrum. For one mode of angular frequency ω and eigenvector e, the strength is |Σ b·exp(−Q·U·Q/2)·(Q·e)/√m|²·(n + 1)·ħ/(2ω). Σ runs over the primitive cell's N atoms, b is the natural element's coherent scattering length in pymatgen's table, U the atom's mean square displacement, m its mass and n the mode's occupation. The dynamical matrix is taken at Q with the atoms' positions in its phases, so e already holds the phase factor through which the atoms interfere. S(Q, E) is the sum of the strengths in an energy bin, averaged over the directions of Q, and divided by N and by the bin's width. Modes under 0.1 THz are left out.

Polymorph F3 is an ensemble of orderings. This covers ordering F3-8 (P1, 48 atoms), ordering F3-3 (P1, 48 atoms) and ordering F3-1 (P1, 48 atoms), which stand for 57%, 31% and 11% of its weight at 300 K, each for itself and for any uncalculated orderings that are assigned to it.

### Ordering F3-8

The phonons are the learned potential's, from a supercell of 2784 atoms. In each of 40 shells of Q, 0.25 1/Å thick, 100 vectors were drawn at random. The table gives S(Q, E) in thousandths of fm² per meV and atom, averaged over ranges of Q in 1/Å. Empty rows are skipped. Below the optical modes the scattering comes from few of the vectors, and is the least sure. Warming fills the low modes, but its thermal factor also weakens every one-phonon line, so the warm spectrum can lie under the cold one at high energies.

| Energy (meV) | 20 K, Q 0 to 2 | 20 K, Q 2 to 4 | 20 K, Q 4 to 6 | 20 K, Q 6 to 8 | 20 K, Q 8 to 10 | 300 K, Q 2 to 10 |
| --- | --- | --- | --- | --- | --- | --- |
| 0.0 to 2.6 | 10.8 | 112.1 | 256.0 | 367.4 | 521.2 | 599.2 |
| 2.6 to 5.2 | 15.1 | 110.9 | 263.9 | 365.6 | 422.9 | 324.4 |
| 5.2 to 7.8 | 7.0 | 75.7 | 194.0 | 282.5 | 379.7 | 225.0 |
| 7.8 to 10.4 | 4.4 | 58.8 | 139.4 | 211.7 | 267.1 | 130.3 |
| 10.4 to 13.0 | 2.5 | 35.9 | 82.3 | 122.4 | 159.5 | 61.6 |
| 13.0 to 15.6 | 1.0 | 17.0 | 38.9 | 56.5 | 74.5 | 26.4 |
| 15.6 to 18.2 | 1.8 | 24.9 | 54.3 | 84.9 | 113.7 | 35.0 |
| 18.2 to 20.7 | 2.2 | 24.2 | 56.3 | 90.8 | 122.7 | 35.6 |
| 20.7 to 23.3 | 2.2 | 25.3 | 60.9 | 94.0 | 133.3 | 34.9 |
| 23.3 to 25.9 | 1.7 | 19.4 | 44.3 | 74.3 | 103.9 | 26.6 |
| 25.9 to 28.5 | 1.3 | 11.3 | 27.7 | 47.2 | 63.3 | 15.0 |
| 28.5 to 31.1 | 1.5 | 13.2 | 32.9 | 53.2 | 70.4 | 16.1 |
| 31.1 to 33.7 | 1.0 | 7.3 | 19.2 | 31.8 | 39.8 | 8.3 |
| 33.7 to 36.3 | 2.5 | 14.0 | 35.6 | 57.7 | 77.4 | 16.0 |
| 36.3 to 38.9 | 3.5 | 13.8 | 35.9 | 60.1 | 79.4 | 12.3 |
| 38.9 to 41.5 | 2.5 | 7.9 | 21.2 | 37.3 | 51.8 | 9.3 |
| 41.5 to 44.1 | 1.5 | 6.9 | 17.8 | 32.2 | 43.6 | 7.9 |
| 44.1 to 46.7 | 0.5 | 3.2 | 7.5 | 13.3 | 18.8 | 3.8 |
| 46.7 to 49.3 | 2.0 | 6.6 | 19.6 | 34.8 | 45.8 | 8.4 |
| 49.3 to 51.9 | 0.9 | 3.5 | 8.4 | 16.0 | 22.4 | 4.0 |
| 51.9 to 54.5 | 0.4 | 2.2 | 5.8 | 11.5 | 15.5 | 2.9 |
| 54.5 to 57.1 | 0.2 | 1.6 | 5.0 | 8.5 | 12.4 | 2.4 |
| 57.1 to 59.6 | 0.2 | 1.8 | 4.5 | 8.7 | 11.6 | 2.4 |
| 59.6 to 62.2 | 0.2 | 1.3 | 3.0 | 5.1 | 7.0 | 1.5 |
| 62.2 to 64.8 | 0.4 | 2.2 | 5.8 | 9.3 | 13.7 | 2.7 |
| 64.8 to 67.4 | 0.5 | 3.0 | 7.1 | 12.8 | 19.0 | 3.8 |
| 67.4 to 70.0 | 0.5 | 2.9 | 6.8 | 11.2 | 16.9 | 3.4 |
| 70.0 to 72.6 | 0.1 | 0.2 | 0.7 | 1.1 | 1.6 | 0.3 |
| 83.0 to 85.6 | 0.8 | 2.7 | 7.1 | 13.3 | 17.4 | 2.7 |
| 85.6 to 88.2 | 0.7 | 2.3 | 6.4 | 12.1 | 15.8 | 2.7 |
| 88.2 to 90.8 | 0.6 | 1.6 | 4.5 | 7.7 | 11.3 | 1.6 |
| 90.8 to 93.4 | 0.2 | 1.3 | 2.9 | 5.0 | 6.9 | 1.1 |
| 93.4 to 96.0 | 0.0 | 0.3 | 0.8 | 1.6 | 2.3 | 0.3 |
| 96.0 to 98.5 | 0.7 | 5.2 | 11.4 | 20.8 | 27.9 | 4.4 |
| 98.5 to 101.1 | 0.4 | 2.5 | 5.8 | 9.7 | 12.5 | 1.8 |
| 101.1 to 103.7 | 0.3 | 1.8 | 3.9 | 7.0 | 9.5 | 1.3 |
| 103.7 to 106.3 | 0.2 | 1.2 | 2.7 | 4.6 | 6.6 | 1.0 |
| 106.3 to 108.9 | 0.0 | 0.1 | 0.2 | 0.4 | 0.6 | 0.1 |
| 116.7 to 119.3 | 0.1 | 0.9 | 0.9 | 1.8 | 1.5 | 0.1 |

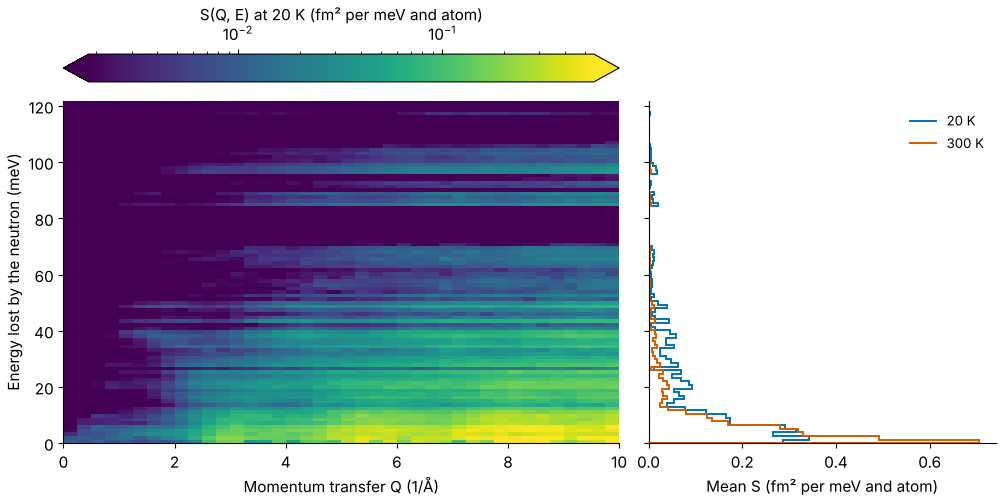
The coherent one-phonon scattering by a powder of ordering F3-8 at 20 K (left, on a logarithmic scale), and its mean over Q from 2 to 10 1/Å at two temperatures (right). The speckle comes from sampling 100 vectors in each shell of Q.

These are the peaks of the mean spectrum at 20 K. A peak is a bin, 1.30 meV wide, that stands over three combined standard errors above the dip between it and any higher one. The search starts after the first bin that lies wholly above 0.1 THz, and at most the ten highest are listed. The spectrum is highest at 1.9 meV, with S = 0.3415 ±0.0062, but that bin doesn't pass this test, so the table omits it.

| Energy (meV) | THz | S (fm² per meV and atom) | Standard error of S over ten batches of directions |
| --- | --- | --- | --- |
| 4.5 | 1.10 | 0.3156 | ±0.0032 |
| 16.2 | 3.92 | 0.0747 | ±0.0011 |
| 20.1 | 4.86 | 0.0920 | ±0.0013 |
| 25.3 | 6.11 | 0.0703 | ±0.0010 |
| 27.9 | 6.74 | 0.0626 | ±0.0005 |
| 34.4 | 8.31 | 0.0540 | ±0.0007 |
| 38.3 | 9.25 | 0.0579 | ±0.0007 |
| 43.4 | 10.50 | 0.0439 | ±0.0002 |
| 48.6 | 11.76 | 0.0396 | ±0.0007 |
| 84.9 | 20.54 | 0.0202 | ±0.0004 |

### Ordering F3-3

The phonons are the learned potential's, from a supercell of 2880 atoms. In each of 40 shells of Q, 0.25 1/Å thick, 100 vectors were drawn at random. The table gives S(Q, E) in thousandths of fm² per meV and atom, averaged over ranges of Q in 1/Å. Empty rows are skipped. Below the optical modes the scattering comes from few of the vectors, and is the least sure. Warming fills the low modes, but its thermal factor also weakens every one-phonon line, so the warm spectrum can lie under the cold one at high energies.

| Energy (meV) | 20 K, Q 0 to 2 | 20 K, Q 2 to 4 | 20 K, Q 4 to 6 | 20 K, Q 6 to 8 | 20 K, Q 8 to 10 | 300 K, Q 2 to 10 |
| --- | --- | --- | --- | --- | --- | --- |
| 0.0 to 2.6 | 15.0 | 112.4 | 276.3 | 371.4 | 474.4 | 543.5 |
| 2.6 to 5.2 | 12.9 | 98.7 | 231.9 | 319.3 | 385.1 | 317.8 |
| 5.2 to 7.8 | 8.3 | 83.9 | 214.1 | 301.3 | 399.9 | 237.5 |
| 7.8 to 10.4 | 4.2 | 57.3 | 133.8 | 204.6 | 256.9 | 129.6 |
| 10.4 to 13.0 | 2.6 | 36.0 | 84.4 | 125.1 | 166.1 | 66.1 |
| 13.0 to 15.6 | 1.0 | 17.8 | 41.0 | 58.6 | 77.3 | 28.7 |
| 15.6 to 18.1 | 1.9 | 25.3 | 54.3 | 85.9 | 112.8 | 36.2 |
| 18.1 to 20.7 | 2.1 | 23.5 | 56.0 | 87.5 | 122.4 | 35.6 |
| 20.7 to 23.3 | 2.3 | 26.1 | 60.0 | 97.5 | 133.6 | 36.8 |
| 23.3 to 25.9 | 1.7 | 19.4 | 45.7 | 74.4 | 106.3 | 26.7 |
| 25.9 to 28.5 | 1.0 | 10.3 | 25.3 | 43.9 | 58.7 | 14.5 |
| 28.5 to 31.1 | 1.6 | 13.2 | 32.0 | 54.0 | 70.0 | 16.8 |
| 31.1 to 33.7 | 1.0 | 7.2 | 18.8 | 30.2 | 38.1 | 8.7 |
| 33.7 to 36.3 | 2.6 | 15.2 | 39.1 | 63.1 | 85.0 | 17.3 |
| 36.3 to 38.9 | 3.2 | 12.4 | 32.6 | 54.9 | 74.0 | 12.0 |
| 38.9 to 41.5 | 2.9 | 10.0 | 25.3 | 45.2 | 62.0 | 11.4 |
| 41.5 to 44.1 | 1.2 | 5.2 | 13.8 | 25.0 | 33.5 | 6.2 |
| 44.1 to 46.7 | 0.6 | 3.8 | 9.1 | 16.3 | 22.4 | 4.6 |
| 46.7 to 49.3 | 1.9 | 6.6 | 19.1 | 34.3 | 45.6 | 8.4 |
| 49.3 to 51.9 | 1.0 | 3.6 | 8.8 | 16.4 | 22.7 | 4.4 |
| 51.9 to 54.4 | 0.5 | 2.9 | 7.9 | 15.6 | 20.9 | 3.9 |
| 54.4 to 57.0 | 0.2 | 1.4 | 3.7 | 6.9 | 9.7 | 1.9 |
| 57.0 to 59.6 | 0.2 | 1.7 | 4.8 | 8.1 | 11.8 | 2.4 |
| 59.6 to 62.2 | 0.3 | 1.7 | 4.3 | 7.2 | 10.1 | 2.1 |
| 62.2 to 64.8 | 0.2 | 1.3 | 3.2 | 5.1 | 7.2 | 1.6 |
| 64.8 to 67.4 | 0.5 | 2.4 | 6.2 | 10.7 | 17.0 | 3.5 |
| 67.4 to 70.0 | 0.5 | 3.4 | 7.8 | 13.5 | 19.5 | 4.3 |
| 70.0 to 72.6 | 0.1 | 0.5 | 1.2 | 2.0 | 3.1 | 0.5 |
| 83.0 to 85.6 | 0.5 | 1.8 | 4.7 | 8.8 | 11.6 | 2.0 |
| 85.6 to 88.1 | 1.1 | 3.5 | 9.4 | 17.6 | 23.0 | 3.8 |
| 88.1 to 90.7 | 0.4 | 1.3 | 3.8 | 6.7 | 9.6 | 1.5 |
| 90.7 to 93.3 | 0.0 | 0.2 | 0.5 | 0.7 | 1.2 | 0.2 |
| 93.3 to 95.9 | 0.4 | 2.8 | 6.3 | 11.3 | 15.4 | 2.7 |
| 95.9 to 98.5 | 0.5 | 3.5 | 7.2 | 13.5 | 17.3 | 2.6 |
| 98.5 to 101.1 | 0.4 | 2.8 | 6.6 | 11.1 | 14.8 | 2.3 |
| 101.1 to 103.7 | 0.2 | 1.6 | 3.6 | 6.4 | 8.8 | 1.3 |
| 103.7 to 106.3 | 0.2 | 1.4 | 3.2 | 5.6 | 7.7 | 1.3 |
| 106.3 to 108.9 | 0.0 | 0.1 | 0.3 | 0.5 | 0.8 | 0.1 |
| 116.7 to 119.3 | 0.1 | 0.9 | 0.8 | 1.8 | 1.4 | 0.1 |

These are the peaks of the mean spectrum at 20 K. A peak is a bin, 1.30 meV wide, that stands over three combined standard errors above the dip between it and any higher one. The search starts after the first bin that lies wholly above 0.1 THz, and at most the ten highest are listed. The spectrum is highest at 1.9 meV, with S = 0.3730 ±0.0114, but that bin doesn't pass this test, so the table omits it.

| Energy (meV) | THz | S (fm² per meV and atom) | Standard error of S over ten batches of directions |
| --- | --- | --- | --- |
| 5.8 | 1.41 | 0.3328 | ±0.0037 |
| 9.7 | 2.35 | 0.1698 | ±0.0033 |
| 16.2 | 3.92 | 0.0831 | ±0.0017 |
| 21.4 | 5.17 | 0.0883 | ±0.0015 |
| 25.3 | 6.11 | 0.0656 | ±0.0009 |
| 27.9 | 6.74 | 0.0503 | ±0.0006 |
| 34.4 | 8.31 | 0.0637 | ±0.0006 |
| 38.2 | 9.25 | 0.0559 | ±0.0008 |
| 43.4 | 10.50 | 0.0256 | ±0.0003 |
| 48.6 | 11.75 | 0.0431 | ±0.0007 |

### Ordering F3-1

The phonons are the learned potential's, from a supercell of 2880 atoms. In each of 40 shells of Q, 0.25 1/Å thick, 100 vectors were drawn at random. The table gives S(Q, E) in thousandths of fm² per meV and atom, averaged over ranges of Q in 1/Å. Empty rows are skipped. Below the optical modes the scattering comes from few of the vectors, and is the least sure. Warming fills the low modes, but its thermal factor also weakens every one-phonon line, so the warm spectrum can lie under the cold one at high energies.

| Energy (meV) | 20 K, Q 0 to 2 | 20 K, Q 2 to 4 | 20 K, Q 4 to 6 | 20 K, Q 6 to 8 | 20 K, Q 8 to 10 | 300 K, Q 2 to 10 |
| --- | --- | --- | --- | --- | --- | --- |
| 0.0 to 2.6 | 11.9 | 115.2 | 254.1 | 358.0 | 442.4 | 609.1 |
| 2.6 to 5.2 | 14.5 | 105.7 | 250.3 | 341.6 | 408.9 | 324.3 |
| 5.2 to 7.8 | 7.3 | 79.3 | 204.3 | 291.2 | 392.3 | 235.8 |
| 7.8 to 10.4 | 4.1 | 55.1 | 129.0 | 195.9 | 247.9 | 124.1 |
| 10.4 to 13.0 | 2.7 | 38.5 | 89.9 | 132.7 | 175.8 | 69.3 |
| 13.0 to 15.6 | 1.0 | 17.3 | 40.4 | 58.2 | 78.6 | 27.9 |
| 15.6 to 18.1 | 1.9 | 25.9 | 55.3 | 87.9 | 114.1 | 35.8 |
| 18.1 to 20.7 | 2.2 | 25.2 | 60.0 | 92.4 | 133.3 | 37.4 |
| 20.7 to 23.3 | 2.1 | 23.8 | 54.8 | 90.6 | 120.9 | 33.2 |
| 23.3 to 25.9 | 1.7 | 19.6 | 47.0 | 75.9 | 108.7 | 27.9 |
| 25.9 to 28.5 | 1.0 | 9.8 | 23.5 | 39.6 | 53.2 | 12.7 |
| 28.5 to 31.1 | 1.6 | 13.5 | 32.8 | 56.9 | 74.7 | 17.5 |
| 31.1 to 33.7 | 1.3 | 9.1 | 23.2 | 37.4 | 48.3 | 10.4 |
| 33.7 to 36.3 | 2.5 | 13.8 | 36.4 | 58.3 | 77.5 | 15.9 |
| 36.3 to 38.9 | 3.3 | 12.9 | 34.0 | 58.2 | 77.7 | 12.2 |
| 38.9 to 41.5 | 2.7 | 9.4 | 23.9 | 42.4 | 59.5 | 10.7 |
| 41.5 to 44.1 | 1.2 | 5.1 | 13.7 | 24.8 | 33.9 | 6.3 |
| 44.1 to 46.7 | 0.7 | 4.1 | 10.0 | 18.0 | 24.6 | 5.1 |
| 46.7 to 49.3 | 2.1 | 7.1 | 20.4 | 36.6 | 48.7 | 9.0 |
| 49.3 to 51.8 | 0.8 | 2.9 | 7.2 | 13.5 | 19.1 | 3.6 |
| 51.8 to 54.4 | 0.5 | 3.0 | 8.0 | 16.0 | 21.4 | 4.0 |
| 54.4 to 57.0 | 0.1 | 1.1 | 3.2 | 5.5 | 7.6 | 1.5 |
| 57.0 to 59.6 | 0.2 | 1.8 | 5.1 | 8.7 | 12.9 | 2.5 |
| 59.6 to 62.2 | 0.2 | 1.8 | 4.4 | 7.8 | 10.8 | 2.2 |
| 62.2 to 64.8 | 0.1 | 0.6 | 1.5 | 2.1 | 3.3 | 0.7 |
| 64.8 to 67.4 | 0.6 | 3.7 | 9.1 | 16.0 | 23.6 | 4.7 |
| 67.4 to 70.0 | 0.6 | 3.2 | 7.6 | 12.6 | 19.3 | 4.1 |
| 70.0 to 72.6 | 0.0 | 0.1 | 0.4 | 0.7 | 0.8 | 0.2 |
| 83.0 to 85.6 | 0.5 | 1.8 | 4.8 | 9.2 | 12.3 | 2.2 |
| 85.6 to 88.1 | 1.1 | 3.7 | 9.8 | 18.3 | 24.1 | 4.0 |
| 88.1 to 90.7 | 0.4 | 1.2 | 3.4 | 6.1 | 8.5 | 1.0 |
| 90.7 to 93.3 | 0.0 | 0.2 | 0.5 | 0.7 | 1.1 | 0.2 |
| 93.3 to 95.9 | 0.4 | 2.9 | 6.4 | 11.7 | 15.8 | 2.7 |
| 95.9 to 98.5 | 0.5 | 3.5 | 7.1 | 13.4 | 17.5 | 2.9 |
| 98.5 to 101.1 | 0.4 | 2.5 | 6.3 | 10.4 | 13.9 | 2.0 |
| 101.1 to 103.7 | 0.3 | 1.9 | 4.3 | 7.6 | 10.3 | 1.5 |
| 103.7 to 106.3 | 0.2 | 1.3 | 3.1 | 5.6 | 7.5 | 1.2 |
| 106.3 to 108.9 | 0.0 | 0.1 | 0.3 | 0.5 | 0.7 | 0.1 |
| 116.7 to 119.3 | 0.1 | 0.9 | 0.8 | 1.8 | 1.4 | 0.1 |

These are the peaks of the mean spectrum at 20 K. A peak is a bin, 1.30 meV wide, that stands over three combined standard errors above the dip between it and any higher one. The search starts after the first bin that lies wholly above 0.1 THz, and at most the ten highest are listed. The spectrum is highest at 1.9 meV, with S = 0.3783 ±0.0113, but that bin doesn't pass this test, so the table omits it.

| Energy (meV) | THz | S (fm² per meV and atom) | Standard error of S over ten batches of directions |
| --- | --- | --- | --- |
| 5.8 | 1.41 | 0.3155 | ±0.0038 |
| 16.2 | 3.92 | 0.0828 | ±0.0014 |
| 20.1 | 4.86 | 0.0922 | ±0.0011 |
| 25.3 | 6.11 | 0.0673 | ±0.0011 |
| 29.2 | 7.05 | 0.0491 | ±0.0007 |
| 34.4 | 8.31 | 0.0564 | ±0.0007 |
| 38.2 | 9.25 | 0.0568 | ±0.0007 |
| 43.4 | 10.50 | 0.0243 | ±0.0003 |
| 48.6 | 11.75 | 0.0440 | ±0.0005 |
| 86.2 | 20.84 | 0.0200 | ±0.0003 |

### Limits

As a test, six supercells were drawn from the harmonic phonons' own distribution of displacements, with zero-point motion. This is the rms force that the harmonic constants miss in them, as a share of the whole, at the first of 100, 300 and 600 K where it passes 40%. The test's supercell is smaller than the phonons', and has harmonic constants of its own. A large share need not shift an element's mean frequency much.

| T (K) | All atoms of ordering F3-8 | F | V | Cr | Ge |
| --- | --- | --- | --- | --- | --- |
| 300 | 51% | 60% | 32% | 30% | 28% |

| T (K) | All atoms of ordering F3-3 | F | V | Cr | Ge |
| --- | --- | --- | --- | --- | --- |
| 300 | 48% | 57% | 30% | 32% | 29% |

| T (K) | All atoms of ordering F3-1 | F | V | Cr | Ge |
| --- | --- | --- | --- | --- | --- |
| 300 | 60% | 69% | 35% | 28% | 52% |

The bars cover the sampling alone. Incoherent scattering, absorption, scattering by several phonons and the modes' widths are left out, as is which Q and E an instrument can reach. With the force constants interpolated between the supercell's own wave vectors, ordering F3-8 has imaginary modes down to 0.23i THz, which are left out of any sum that meets them. At q = (0, −1/2, −1/2) in the conventional cell's reciprocal axes, interpolation gives 0.17i THz, and a supercell that holds that wave vector gives 0.19i THz. So the potential has a weak instability there, and values that hang on the lowest modes are unsure. With the force constants interpolated between the supercell's own wave vectors, ordering F3-3 has imaginary modes down to 0.40i THz, which are left out of any sum that meets them. At q = (0, 1/2, 1/2) in the conventional cell's reciprocal axes, interpolation gives 0.39i THz, and a supercell that holds that wave vector gives 0.23i THz. So the potential has a weak instability there, and values that hang on the lowest modes are unsure. With the force constants interpolated between the supercell's own wave vectors, ordering F3-1 has imaginary modes down to 0.42i THz, which are left out of any sum that meets them. At q = (0, 1/2, 1/2) in the conventional cell's reciprocal axes, interpolation gives 0.42i THz, and a supercell that holds that wave vector gives 0.24i THz. So the potential has a weak instability there, and values that hang on the lowest modes are unsure. In ordering F3-8 51% of the rms force at 300 K isn't harmonic, so its values at that temperature and above are rough. In ordering F3-3 48% of the rms force at 300 K isn't harmonic, so its values at that temperature and above are rough. In ordering F3-1 60% of the rms force at 300 K isn't harmonic, so its values at that temperature and above are rough. No separate long-range electric term is added to the phonons, so the splitting of longitudinal from transverse optical modes is missing at Γ and rough near it. The potential has no spins, and magnetic scattering is left out.

## Powder patterns and thermal motion of polymorph F3

DFT here is VASP in r²SCAN+rVV10.

The phonons here are calculated in the learned interatomic potential that was used for the structure search.

A powder pattern is how a laboratory would recognise the phase. The lines' places follow from the cell by Bragg's law, λ = 2d sin θ, and their strengths from the structure factor F = Σ f·exp(−2π² g·U·g)·exp(2πi g·r), summed over the atoms. Here g is the reciprocal vector of length 1/d, r an atom's place, U its tensor of mean square displacements, and f its scattering strength. For X-rays f starts at the atomic number and falls with sin θ/λ, and for neutrons it's a fixed length, which doesn't grow with the atomic number. Both come from standard tables for neutral, natural atoms. The wavelength is set to λ = 1.5406 Å (copper Kα₁) throughout.

Polymorph F3 is an ensemble of orderings. Patterns were simulated for ordering F3-8 (P1, 48 atoms), ordering F3-3 (P1, 48 atoms) and ordering F3-1 (P1, 48 atoms), which stand for 57%, 31% and 11% of its weight at 300 K, each for itself and for any uncalculated orderings that are assigned to it. The drawn pattern is their sum with those weights. Each is a periodic ordering, so disorder within a crystal isn't included.

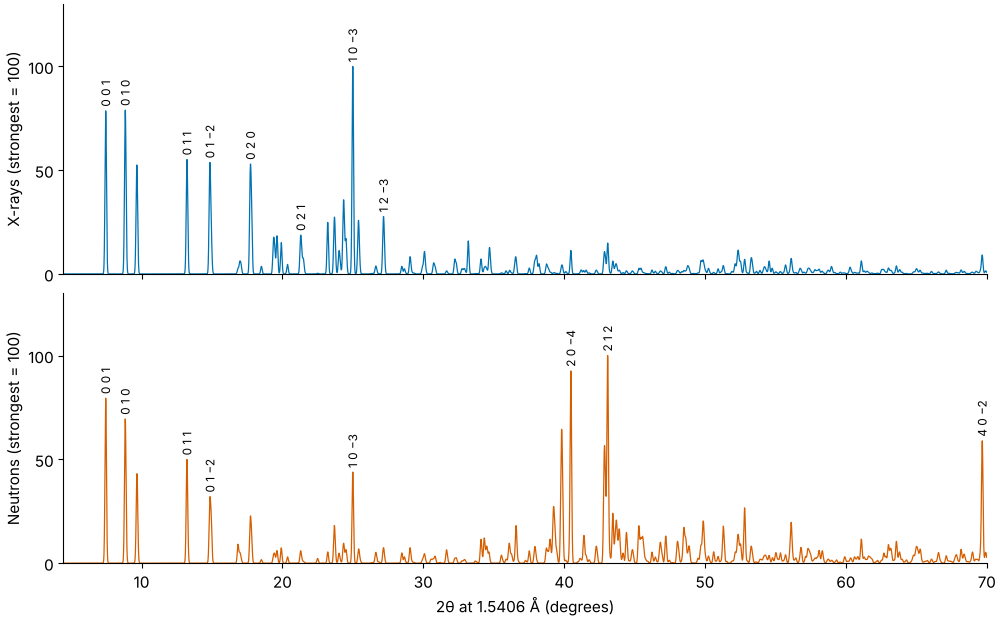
The calculated powder pattern of ordering F3-8, ordering F3-3 and ordering F3-1, added by their weights as separate crystallites, for X-rays (top) and neutrons (bottom). Lines are given a full width of 0.12°, and some strong peaks are labelled, in the conventional cell of ordering F3-8, by the reflection that adds the most at their top.

### Ordering F3-8

DFT's static cell, in P1, has a = 5.393, b = 10.517 and c = 12.740 Å, with α = 107.5°, β = 102.2° and γ = 90.0°. No thermal expansion could be calculated for it, so that cell is used, and a warm sample's lines would shift.

#### Thermal motion

An atom of mass m has U = Σ E·e·e*/(m·ω²), averaged over the mesh's wave vectors and summed over the branches, where E is a mode's energy with its zero-point part and e the atom's part of its eigenvector. These come from the learned potential's harmonic phonons, on a mesh of 12×6×6. A finite mesh misses a little of the longest waves' motion. At 300 K the distinct sites have the following, in Å², with B = 8π²U for the mean.

| Element and Wyckoff letter | x | y | z | Least U | Middle | Greatest | Mean U | B |
| --- | --- | --- | --- | --- | --- | --- | --- | --- |
| F a | 0.5522 | 0.1109 | 0.0782 | 0.0247 | 0.0385 | 0.0492 | 0.0375 | 2.96 |
| F a | 0.7226 | 0.4756 | 0.9302 | 0.0153 | 0.0275 | 0.0311 | 0.0246 | 1.94 |
| F a | 0.2300 | 0.4755 | 0.9300 | 0.0158 | 0.0274 | 0.0306 | 0.0246 | 1.94 |
| F a | 0.7435 | 0.8925 | 0.0002 | 0.0235 | 0.0386 | 0.0619 | 0.0413 | 3.26 |
| F a | 0.2858 | 0.8916 | 0.0004 | 0.0229 | 0.0386 | 0.0626 | 0.0413 | 3.26 |
| F a | 0.5389 | 0.6712 | 0.0553 | 0.0227 | 0.0233 | 0.0449 | 0.0303 | 2.39 |
| F a | 0.7226 | 0.3324 | 0.4181 | 0.0226 | 0.0280 | 0.0586 | 0.0364 | 2.87 |
| F a | 0.3673 | 0.3850 | 0.7153 | 0.0185 | 0.0259 | 0.0897 | 0.0447 | 3.53 |
| F a | 0.0806 | 0.5152 | 0.6007 | 0.0279 | 0.0473 | 0.0749 | 0.0500 | 3.95 |
| F a | 0.4426 | 0.1167 | 0.3419 | 0.0185 | 0.0326 | 0.0747 | 0.0420 | 3.31 |
| F a | 0.7565 | 0.0394 | 0.4873 | 0.0338 | 0.0438 | 0.0592 | 0.0456 | 3.60 |
| F a | 0.5497 | 0.5144 | 0.6032 | 0.0277 | 0.0470 | 0.0754 | 0.0500 | 3.95 |
| F a | 0.0209 | 0.6762 | 0.0175 | 0.0216 | 0.0229 | 0.0388 | 0.0278 | 2.19 |
| F a | 0.2267 | 0.9770 | 0.4249 | 0.0358 | 0.0646 | 0.1780 | 0.0928 | 7.33 |
| F a | 0.6925 | 0.6598 | 0.8338 | 0.0184 | 0.0382 | 0.0461 | 0.0342 | 2.70 |
| F a | 0.3678 | 0.8616 | 0.2399 | 0.0305 | 0.0678 | 0.3861 | 0.1615 | 12.75 |
| F a | 0.8921 | 0.4395 | 0.7622 | 0.0212 | 0.0231 | 0.0310 | 0.0251 | 1.98 |
| F a | 0.8996 | 0.8607 | 0.2410 | 0.0301 | 0.0686 | 0.3853 | 0.1613 | 12.74 |
| F a | 0.1631 | 0.6592 | 0.8328 | 0.0180 | 0.0377 | 0.0468 | 0.0342 | 2.70 |
| F a | 0.9254 | 0.1162 | 0.3420 | 0.0182 | 0.0331 | 0.0748 | 0.0420 | 3.32 |
| F a | 0.3439 | 0.5301 | 0.1515 | 0.0160 | 0.0303 | 0.0454 | 0.0306 | 2.41 |
| F a | 0.4238 | 0.8844 | 0.8207 | 0.0270 | 0.0286 | 0.0410 | 0.0322 | 2.54 |
| F a | 0.2136 | 0.0801 | 0.9098 | 0.0225 | 0.0328 | 0.0486 | 0.0346 | 2.73 |
| F a | 0.1667 | 0.5474 | 0.3132 | 0.0229 | 0.0283 | 0.0792 | 0.0435 | 3.43 |
| F a | 0.5216 | 0.3338 | 0.0213 | 0.0216 | 0.0236 | 0.0427 | 0.0293 | 2.31 |
| F a | 0.7220 | 0.0807 | 0.9096 | 0.0221 | 0.0333 | 0.0483 | 0.0346 | 2.73 |
| F a | 0.7044 | 0.5620 | 0.3872 | 0.0806 | 0.1341 | 0.1877 | 0.1341 | 10.59 |
| F a | 0.7024 | 0.6913 | 0.3767 | 0.1435 | 0.2388 | 0.4723 | 0.2848 | 22.49 |
| F a | 0.5451 | 0.2548 | 0.5584 | 0.0163 | 0.0262 | 0.0649 | 0.0358 | 2.83 |
| F a | 0.2343 | 0.3534 | 0.4375 | 0.0216 | 0.0235 | 0.0752 | 0.0401 | 3.17 |
| F a | 0.1005 | 0.0406 | 0.1773 | 0.0222 | 0.0334 | 0.2840 | 0.1132 | 8.94 |
| F a | 0.0398 | 0.2547 | 0.5576 | 0.0168 | 0.0255 | 0.0649 | 0.0357 | 2.82 |
| F a | 0.9278 | 0.2225 | 0.8280 | 0.0250 | 0.0524 | 0.0858 | 0.0544 | 4.30 |
| F a | 0.8294 | 0.5300 | 0.1512 | 0.0167 | 0.0300 | 0.0451 | 0.0306 | 2.42 |
| F a | 0.6239 | 0.0279 | 0.6926 | 0.0279 | 0.0552 | 0.1051 | 0.0628 | 4.95 |
| F a | 0.0385 | 0.3356 | 0.0540 | 0.0241 | 0.0282 | 0.0429 | 0.0317 | 2.50 |
| F a | 0.9098 | 0.8879 | 0.7938 | 0.0327 | 0.0343 | 0.0637 | 0.0436 | 3.44 |
| F a | 0.3542 | 0.3261 | 0.2290 | 0.0217 | 0.0419 | 0.0806 | 0.0480 | 3.79 |
| F a | 0.0964 | 0.0278 | 0.6927 | 0.0276 | 0.0557 | 0.1049 | 0.0628 | 4.95 |
| F a | 0.8949 | 0.3258 | 0.2285 | 0.0207 | 0.0426 | 0.0810 | 0.0481 | 3.80 |
| V a | 0.1561 | 0.9716 | 0.2858 | 0.0217 | 0.0354 | 0.1692 | 0.0754 | 5.96 |
| V a | 0.9502 | 0.5812 | 0.8778 | 0.0154 | 0.0203 | 0.0214 | 0.0190 | 1.50 |
| V a | 0.9071 | 0.0508 | 0.7871 | 0.0222 | 0.0303 | 0.0477 | 0.0334 | 2.64 |
| V a | 0.3045 | 0.4023 | 0.5825 | 0.0170 | 0.0207 | 0.0605 | 0.0327 | 2.58 |
| Cr a | 0.4933 | 0.9791 | 0.9590 | 0.0218 | 0.0224 | 0.0276 | 0.0239 | 1.89 |
| Cr a | 0.1073 | 0.4157 | 0.1938 | 0.0160 | 0.0197 | 0.0478 | 0.0278 | 2.20 |
| Ge a | 0.7381 | 0.1843 | 0.4507 | 0.0134 | 0.0209 | 0.0520 | 0.0288 | 2.27 |
| Ge a | 0.5313 | 0.5031 | 0.0413 | 0.0116 | 0.0218 | 0.0245 | 0.0193 | 1.52 |

| T (K) | Mean U of F | Mean U of V | Mean U of Cr | Mean U of Ge |
| --- | --- | --- | --- | --- |
| 0 | 0.0061 | 0.0028 | 0.0023 | 0.0019 |
| 100 | 0.0204 | 0.0139 | 0.0091 | 0.0084 |
| 200 | 0.0385 | 0.0269 | 0.0174 | 0.0161 |
| 300 | 0.0569 | 0.0401 | 0.0259 | 0.0240 |
| 400 | 0.0755 | 0.0534 | 0.0344 | 0.0319 |
| 600 | 0.1129 | 0.0799 | 0.0514 | 0.0478 |
| 900 | 0.1691 | 0.1198 | 0.0770 | 0.0716 |

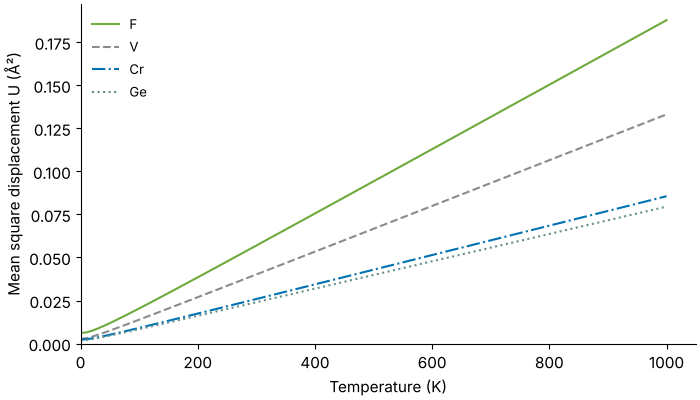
The harmonic mean square displacement along one direction in ordering F3-8, averaged over directions and over each element's atoms. What remains at 0 K is zero-point motion.

#### The strongest X-ray line, worked through

For 0 1 0, d = 10.0052 Å, so 2θ = 8.83° and sin θ/λ = 0.0500 per Å. Each element's sum is over its atoms in the calculated cell of 48, and holds their phases and thermal factors.

| Element | f (electrons) | Sum, real part | Imaginary part |
| --- | --- | --- | --- |
| F | 8.82 | −1.542 | 3.381 |
| V | 22.21 | 0.234 | 0.219 |
| Cr | 23.34 | 0.132 | 0.370 |
| Ge | 31.28 | −0.598 | 0.888 |

Adding f times each sum gives |F| = 75.0 electrons. The line's strength is |F|² times the number of equivalent reflections, 2, times the Lorentz and polarisation factor (1 + cos²2θ)/(sin²θ·cos θ) = 334.4. Neutrons have the same form without the factor 1 + cos²2θ.

#### Lines

From 2θ = 3.1° to 70°, 327 distinct reflections reach 1% of the strongest for X-rays or for neutrons. These are the 150 strongest. Reflections that overlap are listed apart.

| h k l | d (Å) | 2θ (°) | Equivalents | X-ray F (electrons) | X-ray strength (strongest = 100) | Neutron F (fm) | Neutron strength (strongest = 100) |
| --- | --- | --- | --- | --- | --- | --- | --- |
| 0 0 1 | 11.8478 | 7.46 | 2 | 61.1 | 93.3 | 27.9 | 100.0 |
| 0 1 0 | 10.0052 | 8.83 | 2 | 75.0 | 100.0 | 30.6 | 85.9 |
| 0 1 −1 | 9.1607 | 9.65 | 2 | 63.1 | 59.2 | 18.4 | 25.9 |
| 0 1 1 | 6.6949 | 13.21 | 2 | 91.6 | 66.0 | 38.9 | 62.3 |
| 0 1 −2 | 5.9665 | 14.84 | 2 | 101.5 | 64.0 | 33.1 | 35.8 |
| 0 0 2 | 5.9239 | 14.94 | 2 | 54.3 | 18.0 | 23.1 | 17.2 |
| 1 0 0 | 5.2591 | 16.84 | 2 | 16.7 | 1.3 | 13.5 | 4.6 |
| 1 0 −1 | 5.2577 | 16.85 | 2 | 16.4 | 1.3 | 13.5 | 4.7 |
| 0 2 −1 | 5.2208 | 16.97 | 2 | 45.4 | 9.7 | 17.8 | 7.9 |
| 0 2 0 | 5.0026 | 17.72 | 2 | 138.0 | 82.4 | 38.3 | 33.9 |
| 0 2 −2 | 4.5804 | 19.36 | 2 | 87.6 | 27.6 | 17.0 | 5.6 |
| 0 1 2 | 4.5231 | 19.61 | 2 | 71.6 | 18.0 | 10.9 | 2.2 |
| 1 0 1 | 4.4550 | 19.91 | 2 | 50.6 | 8.7 | 17.4 | 5.6 |
| 1 0 −2 | 4.4525 | 19.93 | 2 | 50.8 | 8.7 | 17.3 | 5.5 |
| 0 2 1 | 4.1711 | 21.28 | 2 | 96.7 | 27.7 | 24.4 | 9.6 |
| 0 1 −3 | 4.1340 | 21.48 | 2 | 54.1 | 8.5 | 8.0 | 1.0 |
| 1 1 1 | 3.8298 | 23.21 | 2 | 75.7 | 14.2 | 11.4 | 1.8 |
| −1 1 2 | 3.8286 | 23.21 | 2 | 75.9 | 14.2 | 11.4 | 1.8 |
| 1 −2 0 | 3.7555 | 23.67 | 2 | 90.1 | 19.3 | 31.9 | 13.4 |
| 1 2 −1 | 3.7542 | 23.68 | 2 | 90.2 | 19.3 | 31.9 | 13.4 |
| 0 2 −3 | 3.7039 | 24.01 | 2 | 85.5 | 16.8 | 24.4 | 7.6 |
| 1 −2 1 | 3.6579 | 24.31 | 2 | 104.1 | 24.3 | 22.8 | 6.5 |
| 1 2 −2 | 3.6558 | 24.33 | 2 | 104.4 | 24.4 | 22.8 | 6.5 |
| 1 −1 2 | 3.6310 | 24.50 | 2 | 65.2 | 9.4 | 17.9 | 3.9 |
| 1 1 −3 | 3.6283 | 24.51 | 2 | 67.5 | 10.1 | 18.7 | 4.3 |
| 1 0 2 | 3.5610 | 24.99 | 2 | 165.2 | 57.8 | 44.3 | 23.2 |
| 1 0 −3 | 3.5588 | 25.00 | 2 | 164.7 | 57.4 | 44.3 | 23.1 |
| −1 2 1 | 3.5068 | 25.38 | 2 | 89.8 | 16.5 | 14.0 | 2.3 |
| 1 2 0 | 3.5066 | 25.38 | 2 | 89.7 | 16.5 | 14.0 | 2.3 |
| 0 2 2 | 3.3474 | 26.61 | 2 | 53.9 | 5.4 | 25.6 | 6.9 |
| 1 −2 2 | 3.2823 | 27.15 | 2 | 103.3 | 19.0 | 22.3 | 5.0 |
| 1 2 −3 | 3.2801 | 27.16 | 2 | 102.8 | 18.8 | 22.4 | 5.0 |
| 0 1 −4 | 3.1131 | 28.65 | 2 | 44.9 | 3.2 | 21.1 | 4.0 |
| 1 2 1 | 3.0722 | 29.04 | 2 | 59.0 | 5.4 | 23.8 | 5.0 |
| −1 2 2 | 3.0718 | 29.05 | 2 | 58.8 | 5.3 | 23.6 | 4.9 |
| 0 2 −4 | 2.9832 | 29.93 | 2 | 53.2 | 4.1 | 14.0 | 1.6 |
| 1 −1 3 | 2.9699 | 30.07 | 2 | 64.8 | 6.0 | 16.4 | 2.2 |
| 1 1 −4 | 2.9679 | 30.09 | 2 | 64.1 | 5.9 | 16.1 | 2.1 |
| 1 −3 0 | 2.9081 | 30.72 | 2 | 58.1 | 4.6 | 11.2 | 1.0 |
| 1 3 −1 | 2.9073 | 30.73 | 2 | 58.7 | 4.7 | 11.3 | 1.0 |
| 1 −2 3 | 2.8267 | 31.63 | 2 | 28.6 | 1.0 | 25.1 | 4.8 |
| 1 2 −4 | 2.8249 | 31.65 | 2 | 27.4 | 1.0 | 24.7 | 4.6 |
| 1 −3 2 | 2.7760 | 32.22 | 2 | 73.1 | 6.6 | 16.5 | 2.0 |
| 1 3 −3 | 2.7745 | 32.24 | 2 | 73.8 | 6.7 | 16.5 | 2.0 |
| 2 0 −1 | 2.6964 | 33.20 | 2 | 125.0 | 18.0 | 1.2 | 0.0 |
| 0 1 4 | 2.6283 | 34.09 | 2 | 85.4 | 8.0 | 35.2 | 8.1 |
| 0 4 −2 | 2.6104 | 34.33 | 2 | 66.6 | 4.8 | 57.1 | 21.2 |
| 0 3 2 | 2.5856 | 34.67 | 2 | 65.6 | 4.5 | 14.4 | 1.3 |
| 1 1 3 | 2.5839 | 34.69 | 2 | 74.0 | 5.7 | 8.5 | 0.5 |
| −1 1 4 | 2.5829 | 34.70 | 2 | 74.8 | 5.9 | 8.8 | 0.5 |
| 1 3 −4 | 2.5231 | 35.55 | 2 | 23.4 | 0.5 | 24.6 | 3.7 |
| 0 4 −3 | 2.4877 | 36.08 | 2 | 21.0 | 0.4 | 40.2 | 9.6 |
| 0 1 −5 | 2.4837 | 36.14 | 2 | 48.1 | 2.2 | 32.7 | 6.3 |
| 2 0 1 | 2.4547 | 36.58 | 2 | 54.5 | 2.8 | 33.9 | 6.6 |
| 0 2 −5 | 2.4538 | 36.59 | 2 | 22.2 | 0.5 | 32.1 | 5.9 |
| 2 0 −3 | 2.4536 | 36.59 | 2 | 52.0 | 2.5 | 32.1 | 5.9 |
| 2 −2 0 | 2.3962 | 37.50 | 2 | 44.0 | 1.7 | 26.6 | 3.9 |
| 2 2 −2 | 2.3953 | 37.52 | 2 | 42.3 | 1.6 | 25.9 | 3.7 |
| 0 0 5 | 2.3696 | 37.94 | 2 | 68.0 | 4.0 | 34.8 | 6.5 |
| 1 −4 1 | 2.3636 | 38.04 | 2 | 89.9 | 6.9 | 3.0 | 0.0 |
| 1 4 −2 | 2.3628 | 38.05 | 2 | 89.9 | 6.9 | 3.2 | 0.1 |
| 2 −2 1 | 2.3243 | 38.71 | 2 | 47.6 | 1.9 | 26.0 | 3.5 |
| 2 2 −3 | 2.3230 | 38.73 | 2 | 49.1 | 2.0 | 27.8 | 4.0 |
| 0 4 1 | 2.3079 | 39.00 | 2 | 6.8 | 0.0 | 61.1 | 19.2 |
| 0 3 −5 | 2.2939 | 39.24 | 2 | 28.8 | 0.7 | 86.8 | 38.3 |
| 0 4 −4 | 2.2902 | 39.31 | 2 | 29.4 | 0.7 | 31.6 | 5.1 |
| 2 2 0 | 2.2645 | 39.77 | 2 | 31.8 | 0.8 | 62.8 | 19.6 |
| −2 2 2 | 2.2644 | 39.78 | 2 | 31.3 | 0.8 | 60.8 | 18.4 |
| 0 2 4 | 2.2615 | 39.83 | 2 | 72.3 | 4.1 | 91.8 | 41.8 |
| 2 −1 2 | 2.2592 | 39.87 | 2 | 21.6 | 0.4 | 34.9 | 6.0 |
| 2 1 −4 | 2.2577 | 39.90 | 2 | 20.9 | 0.3 | 34.5 | 5.9 |
| 0 3 3 | 2.2316 | 40.38 | 2 | 10.5 | 0.1 | 38.0 | 7.0 |
| 2 0 2 | 2.2275 | 40.46 | 2 | 92.4 | 6.4 | 99.1 | 47.3 |
| 2 0 −4 | 2.2262 | 40.49 | 2 | 95.3 | 6.8 | 102.2 | 50.2 |
| 2 −2 2 | 2.1807 | 41.37 | 2 | 18.5 | 0.2 | 38.1 | 6.7 |
| 2 2 −4 | 2.1792 | 41.40 | 2 | 19.3 | 0.3 | 38.5 | 6.8 |
| 2 −3 0 | 2.1374 | 42.25 | 2 | 44.2 | 1.3 | 35.1 | 5.5 |
| 2 3 −2 | 2.1366 | 42.27 | 2 | 45.7 | 1.4 | 36.3 | 5.9 |
| 2 −3 1 | 2.1099 | 42.83 | 2 | 113.5 | 8.5 | 98.4 | 42.1 |
| 2 3 −3 | 2.1087 | 42.85 | 2 | 110.9 | 8.1 | 96.2 | 40.3 |
| 0 5 −2 | 2.1023 | 42.99 | 2 | 22.2 | 0.3 | 32.3 | 4.5 |
| 2 2 1 | 2.1001 | 43.04 | 2 | 22.3 | 0.3 | 41.5 | 7.4 |
| −2 2 3 | 2.0997 | 43.04 | 2 | 23.8 | 0.4 | 41.5 | 7.4 |
| 2 1 2 | 2.0982 | 43.08 | 2 | 108.1 | 7.6 | 102.2 | 45.0 |
| −2 1 4 | 2.0973 | 43.10 | 2 | 107.7 | 7.5 | 101.9 | 44.7 |
| −2 3 1 | 2.0970 | 43.10 | 2 | 41.5 | 1.1 | 31.6 | 4.3 |
| 2 3 −1 | 2.0966 | 43.11 | 2 | 42.4 | 1.2 | 32.1 | 4.4 |
| 0 5 −1 | 2.0812 | 43.45 | 2 | 128.2 | 10.5 | 97.1 | 40.0 |
| 0 2 −6 | 2.0670 | 43.76 | 2 | 40.8 | 1.0 | 40.9 | 7.0 |
| 0 1 −6 | 2.0617 | 43.88 | 2 | 43.4 | 1.2 | 53.6 | 12.0 |
| 0 5 −3 | 2.0589 | 43.94 | 2 | 53.8 | 1.8 | 57.2 | 13.6 |
| 2 −1 3 | 2.0389 | 44.40 | 2 | 38.4 | 0.9 | 46.7 | 8.9 |
| 2 1 −5 | 2.0375 | 44.43 | 2 | 38.5 | 0.9 | 45.6 | 8.5 |
| 2 −3 2 | 2.0219 | 44.79 | 2 | 41.0 | 1.0 | 30.6 | 3.8 |
| 2 3 −4 | 2.0205 | 44.82 | 2 | 39.7 | 0.9 | 29.6 | 3.5 |
| 0 5 0 | 2.0010 | 45.28 | 2 | 20.8 | 0.3 | 65.9 | 17.1 |
| 2 0 3 | 1.9945 | 45.44 | 2 | 52.4 | 1.6 | 34.9 | 4.8 |
| 2 0 −5 | 1.9933 | 45.47 | 2 | 51.6 | 1.5 | 33.9 | 4.5 |
| 0 3 −6 | 1.9888 | 45.58 | 2 | 41.4 | 1.0 | 61.1 | 14.6 |
| 0 5 −4 | 1.9620 | 46.23 | 2 | 82.2 | 3.7 | 50.7 | 9.8 |
| 0 3 4 | 1.9380 | 46.84 | 2 | 41.5 | 0.9 | 52.7 | 10.4 |
| 0 2 5 | 1.9244 | 47.19 | 2 | 96.5 | 4.9 | 70.2 | 18.2 |
| 2 −3 3 | 1.8937 | 48.00 | 2 | 49.2 | 1.2 | 47.0 | 7.9 |
| 2 3 −5 | 1.8923 | 48.04 | 2 | 52.6 | 1.4 | 48.3 | 8.3 |
| 2 −4 1 | 1.8760 | 48.49 | 2 | 55.6 | 1.5 | 60.3 | 12.8 |
| 2 4 −3 | 1.8750 | 48.51 | 2 | 56.5 | 1.6 | 61.7 | 13.4 |
| 1 1 5 | 1.8622 | 48.87 | 2 | 41.2 | 0.8 | 32.8 | 3.7 |
| −1 1 6 | 1.8616 | 48.89 | 2 | 40.8 | 0.8 | 32.3 | 3.6 |
| 0 1 6 | 1.8330 | 49.70 | 2 | 110.6 | 5.7 | 33.0 | 3.7 |
| 2 −1 4 | 1.8275 | 49.86 | 2 | 70.1 | 2.3 | 53.3 | 9.5 |
| 2 1 −6 | 1.8262 | 49.90 | 2 | 72.3 | 2.4 | 53.6 | 9.6 |
| 2 0 4 | 1.7805 | 51.27 | 2 | 71.8 | 2.3 | 52.0 | 8.7 |
| 2 0 −6 | 1.7794 | 51.30 | 2 | 71.5 | 2.2 | 52.2 | 8.7 |
| 0 2 −7 | 1.7782 | 51.34 | 2 | 42.9 | 0.8 | 36.7 | 4.3 |
| 2 −3 4 | 1.7478 | 52.30 | 2 | 122.0 | 6.2 | 47.0 | 6.9 |
| 2 3 −6 | 1.7465 | 52.34 | 2 | 124.6 | 6.5 | 49.0 | 7.4 |
| 0 3 −7 | 1.7412 | 52.51 | 2 | 33.0 | 0.5 | 39.8 | 4.9 |
| 0 6 −3 | 1.7403 | 52.54 | 2 | 100.9 | 4.2 | 35.4 | 3.9 |
| 2 2 3 | 1.7331 | 52.78 | 2 | 90.9 | 3.4 | 66.3 | 13.4 |
| −2 2 5 | 1.7324 | 52.80 | 2 | 91.2 | 3.4 | 67.0 | 13.7 |
| 1 3 4 | 1.7184 | 53.27 | 2 | 98.3 | 3.9 | 32.1 | 3.1 |
| −1 3 5 | 1.7181 | 53.28 | 2 | 98.5 | 3.9 | 32.4 | 3.2 |
| 0 6 0 | 1.6675 | 55.02 | 2 | 49.4 | 0.9 | 48.4 | 6.7 |
| 2 −1 5 | 1.6383 | 56.09 | 2 | 111.8 | 4.5 | 62.1 | 10.7 |
| 2 1 −7 | 1.6373 | 56.13 | 2 | 110.9 | 4.4 | 60.9 | 10.3 |
| 0 6 −5 | 1.6184 | 56.85 | 2 | 43.2 | 0.6 | 50.2 | 6.8 |
| −2 5 1 | 1.6071 | 57.28 | 2 | 77.9 | 2.1 | 45.3 | 5.5 |
| 2 5 −1 | 1.6067 | 57.30 | 2 | 78.3 | 2.1 | 45.9 | 5.6 |
| 2 −5 3 | 1.5869 | 58.08 | 2 | 63.8 | 1.3 | 41.4 | 4.5 |
| 2 5 −5 | 1.5860 | 58.11 | 2 | 67.0 | 1.5 | 43.4 | 4.9 |
| 2 1 5 | 1.5163 | 61.06 | 2 | 100.9 | 3.0 | 40.2 | 3.9 |
| 2 −5 4 | 1.5159 | 61.08 | 2 | 62.3 | 1.1 | 39.6 | 3.8 |
| −2 1 7 | 1.5155 | 61.10 | 2 | 101.4 | 3.0 | 40.1 | 3.9 |
| 2 5 −6 | 1.5149 | 61.12 | 2 | 63.2 | 1.2 | 40.3 | 4.0 |
| 0 4 5 | 1.5043 | 61.60 | 2 | 37.5 | 0.4 | 44.9 | 4.8 |
| 0 0 8 | 1.4810 | 62.68 | 2 | 65.8 | 1.2 | 49.2 | 5.7 |
| 0 7 −4 | 1.4777 | 62.84 | 2 | 62.8 | 1.1 | 45.1 | 4.7 |
| 2 −1 6 | 1.4745 | 62.99 | 2 | 72.1 | 1.4 | 44.7 | 4.7 |
| 2 1 −8 | 1.4736 | 63.03 | 2 | 71.9 | 1.4 | 44.7 | 4.6 |
| 2 −6 2 | 1.4625 | 63.57 | 2 | 91.8 | 2.3 | 40.8 | 3.8 |
| −2 5 3 | 1.4622 | 63.58 | 2 | 68.7 | 1.3 | 46.4 | 4.9 |
| 2 5 1 | 1.4622 | 63.58 | 2 | 66.2 | 1.2 | 44.5 | 4.5 |
| 2 6 −4 | 1.4619 | 63.60 | 2 | 92.9 | 2.3 | 41.9 | 4.0 |
| 0 7 −5 | 1.4349 | 64.94 | 2 | 41.5 | 0.4 | 39.7 | 3.5 |
| 2 −5 5 | 1.4322 | 65.07 | 2 | 49.2 | 0.6 | 39.7 | 3.5 |
| 2 5 −7 | 1.4313 | 65.12 | 2 | 49.7 | 0.6 | 40.4 | 3.6 |
| 2 5 2 | 1.3745 | 68.17 | 2 | 84.7 | 1.7 | 51.0 | 5.4 |
| −2 5 4 | 1.3744 | 68.18 | 2 | 85.5 | 1.7 | 51.6 | 5.5 |
| 0 3 7 | 1.3507 | 69.54 | 2 | 77.1 | 1.3 | 53.5 | 5.8 |
| 4 0 −2 | 1.3482 | 69.69 | 2 | 206.9 | 9.5 | 172.9 | 60.3 |

### Ordering F3-3

DFT's static cell, in P1, has a = 5.395, b = 10.457 and c = 12.736 Å, with α = 107.5°, β = 102.2° and γ = 90.0°. No thermal expansion could be calculated for it, so that cell is used, and a warm sample's lines would shift.

#### Thermal motion

An atom of mass m has U = Σ E·e·e*/(m·ω²), averaged over the mesh's wave vectors and summed over the branches, where E is a mode's energy with its zero-point part and e the atom's part of its eigenvector. These come from the learned potential's harmonic phonons, on a mesh of 12×6×6. A finite mesh misses a little of the longest waves' motion. At 300 K the distinct sites have the following, in Å², with B = 8π²U for the mean.

| Element and Wyckoff letter | x | y | z | Least U | Middle | Greatest | Mean U | B |
| --- | --- | --- | --- | --- | --- | --- | --- | --- |
| F a | 0.4691 | 0.8897 | 0.9189 | 0.0244 | 0.0405 | 0.0520 | 0.0389 | 3.07 |
| F a | 0.7890 | 0.5243 | 0.0708 | 0.0151 | 0.0270 | 0.0303 | 0.0242 | 1.91 |
| F a | 0.3031 | 0.5252 | 0.0711 | 0.0150 | 0.0270 | 0.0304 | 0.0241 | 1.91 |
| F a | 0.7489 | 0.1078 | 0.9998 | 0.0231 | 0.0384 | 0.0568 | 0.0394 | 3.11 |
| F a | 0.2802 | 0.1104 | 0.0001 | 0.0243 | 0.0372 | 0.0570 | 0.0395 | 3.12 |
| F a | 0.4837 | 0.3246 | 0.9468 | 0.0218 | 0.0232 | 0.0422 | 0.0291 | 2.30 |
| F a | 0.3008 | 0.6659 | 0.5794 | 0.0235 | 0.0287 | 0.0574 | 0.0365 | 2.88 |
| F a | 0.6523 | 0.6210 | 0.2853 | 0.0192 | 0.0271 | 0.0908 | 0.0457 | 3.61 |
| F a | 0.4765 | 0.4875 | 0.3972 | 0.0264 | 0.0463 | 0.0765 | 0.0498 | 3.93 |
| F a | 0.1020 | 0.8822 | 0.6607 | 0.0181 | 0.0334 | 0.0807 | 0.0440 | 3.48 |
| F a | 0.2710 | 0.9660 | 0.5180 | 0.0353 | 0.0511 | 0.0563 | 0.0476 | 3.75 |
| F a | 0.9449 | 0.4883 | 0.3959 | 0.0274 | 0.0459 | 0.0758 | 0.0497 | 3.92 |
| F a | 0.0045 | 0.3263 | 0.9867 | 0.0212 | 0.0228 | 0.0362 | 0.0267 | 2.11 |
| F a | 0.7995 | 0.0178 | 0.5757 | 0.0359 | 0.0654 | 0.2008 | 0.1007 | 7.95 |
| F a | 0.8679 | 0.3419 | 0.1701 | 0.0172 | 0.0375 | 0.0463 | 0.0337 | 2.66 |
| F a | 0.1196 | 0.1397 | 0.7583 | 0.0299 | 0.0706 | 0.4719 | 0.1908 | 15.07 |
| F a | 0.1280 | 0.5635 | 0.2363 | 0.0211 | 0.0229 | 0.0273 | 0.0238 | 1.88 |
| F a | 0.6622 | 0.1399 | 0.7583 | 0.0313 | 0.0691 | 0.4716 | 0.1906 | 15.05 |
| F a | 0.3275 | 0.3435 | 0.1703 | 0.0179 | 0.0367 | 0.0464 | 0.0336 | 2.66 |
| F a | 0.5815 | 0.8822 | 0.6609 | 0.0177 | 0.0337 | 0.0806 | 0.0440 | 3.48 |
| F a | 0.1891 | 0.4644 | 0.8498 | 0.0170 | 0.0306 | 0.0402 | 0.0293 | 2.31 |
| F a | 0.6032 | 0.1213 | 0.1814 | 0.0262 | 0.0307 | 0.0430 | 0.0333 | 2.63 |
| F a | 0.3070 | 0.9207 | 0.0914 | 0.0236 | 0.0310 | 0.0463 | 0.0336 | 2.65 |
| F a | 0.8561 | 0.4416 | 0.6838 | 0.0237 | 0.0311 | 0.0797 | 0.0448 | 3.54 |
| F a | 0.4978 | 0.6626 | 0.9745 | 0.0203 | 0.0233 | 0.0423 | 0.0286 | 2.26 |
| F a | 0.8074 | 0.9201 | 0.0913 | 0.0248 | 0.0297 | 0.0464 | 0.0336 | 2.66 |
| F a | 0.3163 | 0.4304 | 0.6083 | 0.0788 | 0.1410 | 0.2034 | 0.1410 | 11.14 |
| F a | 0.3261 | 0.3023 | 0.6230 | 0.1403 | 0.2008 | 0.6061 | 0.3157 | 24.93 |
| F a | 0.9856 | 0.7500 | 0.4430 | 0.0171 | 0.0280 | 0.0618 | 0.0356 | 2.81 |
| F a | 0.7938 | 0.6475 | 0.5621 | 0.0229 | 0.0236 | 0.0702 | 0.0389 | 3.07 |
| F a | 0.9228 | 0.9612 | 0.8224 | 0.0230 | 0.0315 | 0.3380 | 0.1308 | 10.33 |
| F a | 0.4812 | 0.7498 | 0.4435 | 0.0173 | 0.0280 | 0.0620 | 0.0357 | 2.82 |
| F a | 0.0959 | 0.7765 | 0.1704 | 0.0230 | 0.0540 | 0.0730 | 0.0500 | 3.95 |
| F a | 0.6790 | 0.4641 | 0.8486 | 0.0172 | 0.0306 | 0.0400 | 0.0293 | 2.31 |
| F a | 0.9294 | 0.9713 | 0.3082 | 0.0295 | 0.0554 | 0.0952 | 0.0600 | 4.74 |
| F a | 0.9797 | 0.6641 | 0.9441 | 0.0245 | 0.0302 | 0.0419 | 0.0322 | 2.54 |
| F a | 0.1158 | 0.1114 | 0.2062 | 0.0294 | 0.0337 | 0.0696 | 0.0442 | 3.49 |
| F a | 0.1308 | 0.6668 | 0.7685 | 0.0200 | 0.0416 | 0.0818 | 0.0478 | 3.77 |
| F a | 0.4010 | 0.9697 | 0.3086 | 0.0295 | 0.0553 | 0.0952 | 0.0600 | 4.74 |
| F a | 0.6577 | 0.6641 | 0.7652 | 0.0202 | 0.0412 | 0.0818 | 0.0477 | 3.77 |
| V a | 0.5329 | 0.0246 | 0.0407 | 0.0204 | 0.0235 | 0.0293 | 0.0244 | 1.93 |
| V a | 0.9117 | 0.5802 | 0.8023 | 0.0167 | 0.0193 | 0.0463 | 0.0274 | 2.17 |
| V a | 0.1187 | 0.9489 | 0.2140 | 0.0248 | 0.0313 | 0.0404 | 0.0322 | 2.54 |
| V a | 0.7203 | 0.6005 | 0.4170 | 0.0174 | 0.0205 | 0.0597 | 0.0325 | 2.57 |
| Cr a | 0.8679 | 0.0246 | 0.7128 | 0.0221 | 0.0339 | 0.2025 | 0.0862 | 6.80 |
| Cr a | 0.0729 | 0.4231 | 0.1229 | 0.0157 | 0.0185 | 0.0217 | 0.0187 | 1.47 |
| Ge a | 0.2871 | 0.8178 | 0.5513 | 0.0135 | 0.0228 | 0.0512 | 0.0292 | 2.30 |
| Ge a | 0.4899 | 0.4935 | 0.9591 | 0.0119 | 0.0201 | 0.0247 | 0.0189 | 1.49 |

| T (K) | Mean U of F | Mean U of V | Mean U of Cr | Mean U of Ge |
| --- | --- | --- | --- | --- |
| 0 | 0.0062 | 0.0025 | 0.0029 | 0.0018 |
| 100 | 0.0213 | 0.0102 | 0.0179 | 0.0084 |
| 200 | 0.0403 | 0.0196 | 0.0351 | 0.0162 |
| 300 | 0.0596 | 0.0291 | 0.0524 | 0.0240 |
| 400 | 0.0791 | 0.0387 | 0.0697 | 0.0320 |
| 600 | 0.1183 | 0.0579 | 0.1045 | 0.0478 |
| 900 | 0.1771 | 0.0867 | 0.1566 | 0.0717 |

#### The strongest X-ray line, worked through

For 0 1 0, d = 9.9522 Å, so 2θ = 8.88° and sin θ/λ = 0.0502 per Å. Each element's sum is over its atoms in the calculated cell of 48, and holds their phases and thermal factors.

| Element | f (electrons) | Sum, real part | Imaginary part |
| --- | --- | --- | --- |
| F | 8.81 | −1.542 | −3.188 |
| V | 22.21 | 0.259 | −1.222 |
| Cr | 23.33 | 0.092 | 0.614 |
| Ge | 31.28 | −0.586 | −0.861 |

Adding f times each sum gives |F| = 72.0 electrons. The line's strength is |F|² times the number of equivalent reflections, 2, times the Lorentz and polarisation factor (1 + cos²2θ)/(sin²θ·cos θ) = 330.9. Neutrons have the same form without the factor 1 + cos²2θ.

#### Lines

From 2θ = 3.1° to 70°, 354 distinct reflections reach 1% of the strongest for X-rays or for neutrons. These are the 150 strongest. Reflections that overlap are listed apart.

| h k l | d (Å) | 2θ (°) | Equivalents | X-ray F (electrons) | X-ray strength (strongest = 100) | Neutron F (fm) | Neutron strength (strongest = 100) |
| --- | --- | --- | --- | --- | --- | --- | --- |
| 0 0 1 | 11.8461 | 7.46 | 2 | 58.4 | 93.4 | 23.6 | 88.0 |
| 0 1 0 | 9.9522 | 8.88 | 2 | 72.0 | 100.0 | 26.0 | 75.6 |
| 0 1 −1 | 9.1234 | 9.69 | 2 | 69.5 | 78.3 | 32.6 | 100.0 |
| 0 1 1 | 6.6769 | 13.25 | 2 | 90.8 | 70.9 | 33.3 | 55.9 |
| 0 1 −2 | 5.9566 | 14.86 | 2 | 97.2 | 64.4 | 29.2 | 34.2 |
| 0 0 2 | 5.9231 | 14.95 | 2 | 56.0 | 21.1 | 26.3 | 27.5 |
| 1 0 0 | 5.2601 | 16.84 | 2 | 18.6 | 1.8 | 14.0 | 6.2 |
| 1 0 −1 | 5.2601 | 16.84 | 2 | 18.7 | 1.9 | 13.9 | 6.1 |
| 0 2 −1 | 5.1921 | 17.06 | 2 | 48.2 | 11.9 | 14.4 | 6.3 |
| 0 2 0 | 4.9761 | 17.81 | 2 | 138.3 | 89.9 | 38.1 | 40.9 |
| 0 2 −2 | 4.5617 | 19.44 | 2 | 87.6 | 30.1 | 22.0 | 11.5 |
| 0 1 2 | 4.5167 | 19.64 | 2 | 70.9 | 19.3 | 16.9 | 6.7 |
| 1 0 1 | 4.4547 | 19.92 | 2 | 49.6 | 9.2 | 10.8 | 2.7 |
| 1 0 −2 | 4.4546 | 19.92 | 2 | 50.0 | 9.3 | 11.3 | 2.9 |
| 0 2 1 | 4.1548 | 21.37 | 2 | 93.4 | 28.2 | 17.8 | 6.3 |
| 0 1 −3 | 4.1308 | 21.49 | 2 | 55.0 | 9.6 | 6.1 | 0.7 |
| −1 1 2 | 3.8268 | 23.22 | 2 | 75.6 | 15.5 | 17.7 | 5.2 |
| 1 1 1 | 3.8258 | 23.23 | 2 | 76.4 | 15.8 | 18.1 | 5.5 |
| 1 −2 0 | 3.7456 | 23.74 | 2 | 84.6 | 18.5 | 24.1 | 9.3 |
| 1 2 −1 | 3.7435 | 23.75 | 2 | 83.8 | 18.2 | 23.7 | 9.0 |
| 0 2 −3 | 3.6944 | 24.07 | 2 | 83.1 | 17.4 | 18.0 | 5.1 |
| 1 −2 1 | 3.6487 | 24.38 | 2 | 104.1 | 26.5 | 22.9 | 8.0 |
| 1 2 −2 | 3.6468 | 24.39 | 2 | 103.9 | 26.4 | 22.7 | 7.9 |
| 1 −1 2 | 3.6285 | 24.51 | 2 | 66.1 | 10.6 | 13.6 | 2.8 |
| 1 1 −3 | 3.6275 | 24.52 | 2 | 65.7 | 10.5 | 13.7 | 2.8 |
| 1 0 2 | 3.5602 | 24.99 | 2 | 165.2 | 63.4 | 45.8 | 30.6 |
| 1 0 −3 | 3.5601 | 24.99 | 2 | 165.8 | 63.9 | 46.1 | 31.0 |
| −1 2 1 | 3.4986 | 25.44 | 2 | 93.2 | 19.4 | 21.4 | 6.5 |
| 1 2 0 | 3.4970 | 25.45 | 2 | 94.0 | 19.8 | 21.7 | 6.7 |
| 0 2 2 | 3.3385 | 26.68 | 2 | 49.1 | 4.9 | 21.4 | 5.9 |
| 1 −2 2 | 3.2756 | 27.20 | 2 | 102.9 | 20.6 | 20.3 | 5.1 |
| 1 2 −3 | 3.2742 | 27.21 | 2 | 102.5 | 20.4 | 19.8 | 4.9 |
| −1 2 2 | 3.0662 | 29.10 | 2 | 59.4 | 6.0 | 20.7 | 4.7 |
| 1 2 1 | 3.0651 | 29.11 | 2 | 60.2 | 6.1 | 21.3 | 5.0 |
| 0 2 −4 | 2.9783 | 29.98 | 2 | 51.6 | 4.2 | 22.6 | 5.3 |
| 1 −1 3 | 2.9683 | 30.08 | 2 | 63.6 | 6.3 | 16.0 | 2.6 |
| 1 1 −4 | 2.9677 | 30.09 | 2 | 63.1 | 6.2 | 15.7 | 2.5 |
| 1 −3 0 | 2.8972 | 30.84 | 2 | 60.4 | 5.4 | 24.0 | 5.6 |
| 1 3 −1 | 2.8958 | 30.85 | 2 | 59.5 | 5.3 | 23.3 | 5.3 |
| 1 −3 2 | 2.7667 | 32.33 | 2 | 71.4 | 6.8 | 19.5 | 3.4 |
| 1 3 −3 | 2.7654 | 32.35 | 2 | 71.7 | 6.9 | 20.2 | 3.7 |
| 2 0 −1 | 2.6974 | 33.19 | 2 | 125.1 | 19.9 | 0.9 | 0.0 |
| 0 1 4 | 2.6266 | 34.11 | 2 | 81.5 | 7.9 | 34.4 | 9.6 |
| 0 4 −2 | 2.5961 | 34.52 | 2 | 66.6 | 5.2 | 55.4 | 24.4 |
| −1 1 4 | 2.5823 | 34.71 | 2 | 74.9 | 6.5 | 6.4 | 0.3 |
| 1 1 3 | 2.5820 | 34.71 | 2 | 74.3 | 6.3 | 7.6 | 0.5 |
| 0 3 2 | 2.5767 | 34.79 | 2 | 68.6 | 5.4 | 4.5 | 0.2 |
| 0 4 0 | 2.4880 | 36.07 | 2 | 5.0 | 0.0 | 27.2 | 5.4 |
| 0 1 −5 | 2.4829 | 36.15 | 2 | 44.7 | 2.1 | 31.9 | 7.4 |
| 0 4 −3 | 2.4756 | 36.26 | 2 | 22.6 | 0.5 | 36.4 | 9.6 |
| 2 0 1 | 2.4548 | 36.58 | 2 | 52.9 | 2.9 | 32.9 | 7.7 |
| 2 0 −3 | 2.4548 | 36.58 | 2 | 55.4 | 3.2 | 34.9 | 8.7 |
| 0 2 −5 | 2.4511 | 36.63 | 2 | 25.4 | 0.7 | 38.8 | 10.7 |
| 0 0 5 | 2.3692 | 37.95 | 2 | 67.5 | 4.3 | 30.5 | 6.2 |
| 1 −4 1 | 2.3531 | 38.22 | 2 | 90.8 | 7.7 | 1.6 | 0.0 |
| 1 4 −2 | 2.3520 | 38.23 | 2 | 92.6 | 8.0 | 0.5 | 0.0 |
| 2 −2 1 | 2.3223 | 38.74 | 2 | 51.7 | 2.4 | 27.3 | 4.8 |
| 2 2 −3 | 2.3213 | 38.76 | 2 | 50.8 | 2.3 | 27.3 | 4.8 |
| 0 4 1 | 2.2972 | 39.18 | 2 | 10.2 | 0.1 | 59.0 | 21.9 |
| 0 3 −5 | 2.2888 | 39.33 | 2 | 24.8 | 0.5 | 89.2 | 49.8 |
| 0 4 −4 | 2.2808 | 39.48 | 2 | 29.2 | 0.7 | 39.3 | 9.6 |
| −2 2 2 | 2.2629 | 39.80 | 2 | 34.5 | 1.0 | 67.9 | 28.3 |
| 2 2 0 | 2.2620 | 39.82 | 2 | 34.9 | 1.0 | 67.3 | 27.7 |
| 2 −1 2 | 2.2587 | 39.88 | 2 | 21.7 | 0.4 | 29.8 | 5.4 |
| 0 2 4 | 2.2584 | 39.89 | 2 | 73.5 | 4.6 | 88.7 | 48.0 |
| 2 1 −4 | 2.2583 | 39.89 | 2 | 21.2 | 0.4 | 30.8 | 5.8 |
| 2 0 2 | 2.2273 | 40.47 | 2 | 94.7 | 7.4 | 100.6 | 60.2 |
| 2 0 −4 | 2.2273 | 40.47 | 2 | 93.1 | 7.1 | 99.0 | 58.3 |
| 0 3 3 | 2.2256 | 40.50 | 2 | 4.1 | 0.0 | 45.9 | 12.5 |
| 2 −2 2 | 2.1789 | 41.41 | 2 | 19.4 | 0.3 | 42.7 | 10.4 |
| 2 2 −4 | 2.1781 | 41.42 | 2 | 19.6 | 0.3 | 41.1 | 9.6 |
| 2 −3 0 | 2.1335 | 42.33 | 2 | 44.5 | 1.5 | 36.0 | 7.1 |
| 2 3 −2 | 2.1324 | 42.35 | 2 | 43.7 | 1.4 | 35.1 | 6.8 |
| 2 −3 1 | 2.1061 | 42.91 | 2 | 109.3 | 8.6 | 92.3 | 45.7 |
| 2 3 −3 | 2.1050 | 42.93 | 2 | 111.3 | 8.9 | 94.1 | 47.4 |
| −2 2 3 | 2.0985 | 43.07 | 2 | 19.6 | 0.3 | 38.6 | 7.9 |
| 2 2 1 | 2.0978 | 43.09 | 2 | 20.5 | 0.3 | 38.7 | 8.0 |
| −2 1 4 | 2.0977 | 43.09 | 2 | 107.9 | 8.3 | 105.1 | 58.8 |
| 2 1 2 | 2.0973 | 43.10 | 2 | 107.6 | 8.3 | 104.8 | 58.4 |
| −2 3 1 | 2.0934 | 43.18 | 2 | 42.1 | 1.3 | 33.2 | 5.9 |
| 2 3 −1 | 2.0923 | 43.20 | 2 | 41.6 | 1.2 | 33.0 | 5.8 |
| 0 5 −2 | 2.0905 | 43.24 | 2 | 26.7 | 0.5 | 37.0 | 7.2 |
| 1 −2 5 | 2.0718 | 43.65 | 2 | 47.4 | 1.6 | 30.5 | 4.8 |
| 1 2 −6 | 2.0714 | 43.66 | 2 | 48.5 | 1.6 | 31.4 | 5.1 |
| 0 5 −1 | 2.0695 | 43.70 | 2 | 131.8 | 12.0 | 105.8 | 58.1 |
| 0 2 −6 | 2.0654 | 43.80 | 2 | 40.7 | 1.1 | 41.8 | 9.0 |
| 0 1 −6 | 2.0612 | 43.89 | 2 | 39.7 | 1.1 | 55.6 | 15.9 |
| 0 5 −3 | 2.0480 | 44.19 | 2 | 54.5 | 2.0 | 54.7 | 15.2 |
| 2 −1 3 | 2.0384 | 44.41 | 2 | 37.4 | 0.9 | 41.2 | 8.6 |
| 2 1 −5 | 2.0380 | 44.42 | 2 | 37.2 | 0.9 | 41.8 | 8.8 |
| 2 −3 2 | 2.0185 | 44.87 | 2 | 45.7 | 1.4 | 37.3 | 6.9 |
| 2 3 −4 | 2.0175 | 44.89 | 2 | 47.2 | 1.4 | 38.6 | 7.4 |
| 2 0 3 | 1.9942 | 45.44 | 2 | 49.3 | 1.5 | 32.4 | 5.1 |
| 2 0 −5 | 1.9942 | 45.45 | 2 | 50.3 | 1.6 | 32.9 | 5.3 |
| 0 5 0 | 1.9904 | 45.54 | 2 | 13.8 | 0.1 | 57.0 | 15.7 |
| 0 3 −6 | 1.9855 | 45.65 | 2 | 43.3 | 1.2 | 62.7 | 18.9 |
| 0 5 −4 | 1.9527 | 46.47 | 2 | 77.9 | 3.7 | 42.8 | 8.6 |
| 0 3 4 | 1.9339 | 46.95 | 2 | 45.1 | 1.2 | 52.8 | 12.8 |
| 0 2 5 | 1.9223 | 47.25 | 2 | 88.6 | 4.5 | 58.9 | 15.7 |
| 2 −3 3 | 1.8908 | 48.08 | 2 | 47.3 | 1.2 | 42.9 | 8.1 |
| 2 3 −5 | 1.8900 | 48.10 | 2 | 46.4 | 1.2 | 42.7 | 8.0 |
| 2 −4 1 | 1.8710 | 48.62 | 2 | 55.8 | 1.7 | 59.8 | 15.5 |
| 2 4 −3 | 1.8700 | 48.65 | 2 | 56.2 | 1.7 | 60.1 | 15.6 |
| −2 3 3 | 1.8636 | 48.83 | 2 | 73.4 | 2.9 | 33.6 | 4.8 |
| 2 3 1 | 1.8628 | 48.85 | 2 | 72.2 | 2.8 | 32.5 | 4.5 |
| 0 1 6 | 1.8322 | 49.72 | 2 | 115.7 | 6.9 | 36.5 | 5.5 |
| 2 −1 4 | 1.8270 | 49.88 | 2 | 73.9 | 2.8 | 52.9 | 11.6 |
| 2 1 −6 | 1.8267 | 49.88 | 2 | 72.8 | 2.7 | 52.5 | 11.4 |
| 0 5 −5 | 1.8247 | 49.94 | 2 | 44.7 | 1.0 | 36.7 | 5.6 |
| 1 −2 6 | 1.8017 | 50.62 | 2 | 32.3 | 0.5 | 34.5 | 4.8 |
| 1 2 −7 | 1.8014 | 50.63 | 2 | 32.7 | 0.5 | 35.3 | 5.0 |
| 2 0 4 | 1.7801 | 51.28 | 2 | 74.5 | 2.7 | 57.4 | 13.0 |
| 2 0 −6 | 1.7801 | 51.28 | 2 | 74.6 | 2.7 | 56.7 | 12.7 |
| 0 2 −7 | 1.7771 | 51.37 | 2 | 40.7 | 0.8 | 39.1 | 6.0 |
| −2 4 2 | 1.7493 | 52.25 | 2 | 91.3 | 3.8 | 37.6 | 5.4 |
| 2 4 0 | 1.7485 | 52.28 | 2 | 91.5 | 3.9 | 36.8 | 5.2 |
| 2 −3 4 | 1.7455 | 52.37 | 2 | 123.5 | 7.0 | 46.4 | 8.2 |
| 2 3 −6 | 1.7449 | 52.39 | 2 | 122.1 | 6.8 | 45.1 | 7.8 |
| 0 3 −7 | 1.7390 | 52.58 | 2 | 28.6 | 0.4 | 34.0 | 4.4 |
| −2 2 5 | 1.7318 | 52.82 | 2 | 91.5 | 3.8 | 70.7 | 18.8 |
| 2 2 3 | 1.7314 | 52.83 | 2 | 92.4 | 3.8 | 71.9 | 19.4 |
| 0 6 −3 | 1.7307 | 52.86 | 2 | 99.9 | 4.5 | 36.0 | 4.9 |
| 0 6 0 | 1.6587 | 55.34 | 2 | 55.1 | 1.2 | 51.7 | 9.4 |
| 2 −1 5 | 1.6379 | 56.11 | 2 | 108.2 | 4.6 | 60.9 | 12.7 |
| 2 1 −7 | 1.6377 | 56.12 | 2 | 108.9 | 4.6 | 61.7 | 13.0 |
| 0 6 −5 | 1.6109 | 57.13 | 2 | 50.3 | 1.0 | 54.4 | 9.8 |
| −2 5 1 | 1.6020 | 57.48 | 2 | 77.1 | 2.2 | 46.7 | 7.2 |
| 2 5 −1 | 1.6012 | 57.51 | 2 | 77.7 | 2.2 | 47.2 | 7.3 |
| 2 −5 3 | 1.5821 | 58.27 | 2 | 63.8 | 1.5 | 38.0 | 4.7 |
| 2 5 −5 | 1.5813 | 58.30 | 2 | 62.8 | 1.4 | 37.6 | 4.6 |
| −2 1 7 | 1.5157 | 61.09 | 2 | 104.4 | 3.5 | 42.6 | 5.5 |
| 2 1 5 | 1.5156 | 61.10 | 2 | 104.8 | 3.6 | 42.7 | 5.5 |
| 2 −5 4 | 1.5117 | 61.27 | 2 | 60.2 | 1.2 | 38.6 | 4.5 |
| 0 4 5 | 1.5010 | 61.75 | 2 | 41.3 | 0.5 | 43.1 | 5.5 |
| 0 7 −2 | 1.4902 | 62.25 | 2 | 54.8 | 0.9 | 39.8 | 4.6 |
| 0 0 8 | 1.4808 | 62.69 | 2 | 63.9 | 1.2 | 43.4 | 5.4 |
| 2 −1 6 | 1.4741 | 63.01 | 2 | 69.5 | 1.5 | 41.4 | 4.9 |
| 2 1 −8 | 1.4739 | 63.02 | 2 | 70.5 | 1.5 | 42.1 | 5.1 |
| 0 2 7 | 1.4705 | 63.18 | 2 | 48.0 | 0.7 | 40.9 | 4.8 |
| 0 7 −4 | 1.4698 | 63.21 | 2 | 64.5 | 1.2 | 45.6 | 5.9 |
| −2 5 3 | 1.4583 | 63.77 | 2 | 75.0 | 1.7 | 50.1 | 7.1 |
| 2 5 1 | 1.4577 | 63.80 | 2 | 76.4 | 1.7 | 50.9 | 7.3 |
| 2 −6 2 | 1.4570 | 63.83 | 2 | 89.3 | 2.3 | 39.5 | 4.4 |
| 2 6 −4 | 1.4563 | 63.87 | 2 | 89.7 | 2.4 | 39.7 | 4.4 |
| 2 −5 5 | 1.4287 | 65.25 | 2 | 51.3 | 0.7 | 42.8 | 5.0 |
| 2 5 −7 | 1.4281 | 65.28 | 2 | 51.6 | 0.7 | 43.0 | 5.0 |
| −2 5 4 | 1.3711 | 68.36 | 2 | 81.3 | 1.7 | 47.2 | 5.7 |
| 2 5 2 | 1.3706 | 68.39 | 2 | 82.4 | 1.7 | 48.1 | 5.9 |
| 0 3 7 | 1.3491 | 69.64 | 2 | 77.1 | 1.5 | 51.5 | 6.6 |
| 4 0 −2 | 1.3487 | 69.66 | 2 | 206.0 | 10.4 | 172.5 | 74.1 |

### Ordering F3-1

DFT's static cell, in P1, has a = 5.394, b = 10.475 and c = 12.700 Å, with α = 107.3°, β = 102.2° and γ = 90.0°. No thermal expansion could be calculated for it, so that cell is used, and a warm sample's lines would shift.

#### Thermal motion

An atom of mass m has U = Σ E·e·e*/(m·ω²), averaged over the mesh's wave vectors and summed over the branches, where E is a mode's energy with its zero-point part and e the atom's part of its eigenvector. These come from the learned potential's harmonic phonons, on a mesh of 12×6×6. A finite mesh misses a little of the longest waves' motion. At 300 K the distinct sites have the following, in Å², with B = 8π²U for the mean.

| Element and Wyckoff letter | x | y | z | Least U | Middle | Greatest | Mean U | B |
| --- | --- | --- | --- | --- | --- | --- | --- | --- |
| F a | 0.4689 | 0.8906 | 0.9183 | 0.0244 | 0.0396 | 0.0493 | 0.0378 | 2.98 |
| F a | 0.7886 | 0.5245 | 0.0723 | 0.0157 | 0.0266 | 0.0313 | 0.0245 | 1.94 |
| F a | 0.3036 | 0.5250 | 0.0722 | 0.0147 | 0.0264 | 0.0322 | 0.0244 | 1.93 |
| F a | 0.7469 | 0.1091 | 0.0003 | 0.0222 | 0.0372 | 0.0558 | 0.0384 | 3.03 |
| F a | 0.2787 | 0.1105 | 0.0001 | 0.0231 | 0.0380 | 0.0543 | 0.0385 | 3.04 |
| F a | 0.4834 | 0.3257 | 0.9467 | 0.0212 | 0.0234 | 0.0430 | 0.0292 | 2.30 |
| F a | 0.3022 | 0.6657 | 0.5801 | 0.0240 | 0.0295 | 0.0484 | 0.0340 | 2.68 |
| F a | 0.6557 | 0.6192 | 0.2862 | 0.0196 | 0.0270 | 0.0903 | 0.0457 | 3.61 |
| F a | 0.4833 | 0.4859 | 0.3970 | 0.0279 | 0.0466 | 0.0775 | 0.0507 | 4.00 |
| F a | 0.1002 | 0.8811 | 0.6584 | 0.0180 | 0.0344 | 0.0641 | 0.0388 | 3.06 |
| F a | 0.2709 | 0.9636 | 0.5157 | 0.0340 | 0.0430 | 0.0559 | 0.0443 | 3.50 |
| F a | 0.9398 | 0.4861 | 0.3971 | 0.0269 | 0.0483 | 0.0770 | 0.0507 | 4.00 |
| F a | 0.0036 | 0.3272 | 0.9872 | 0.0213 | 0.0228 | 0.0355 | 0.0265 | 2.09 |
| F a | 0.8011 | 0.0223 | 0.5758 | 0.0360 | 0.0588 | 0.1544 | 0.0831 | 6.56 |
| F a | 0.8672 | 0.3416 | 0.1712 | 0.0170 | 0.0372 | 0.0484 | 0.0342 | 2.70 |
| F a | 0.1281 | 0.1368 | 0.7612 | 0.0283 | 0.0657 | 0.3020 | 0.1320 | 10.42 |
| F a | 0.1296 | 0.5623 | 0.2376 | 0.0211 | 0.0233 | 0.0277 | 0.0240 | 1.90 |
| F a | 0.6591 | 0.1370 | 0.7608 | 0.0276 | 0.0660 | 0.3024 | 0.1320 | 10.42 |
| F a | 0.3267 | 0.3421 | 0.1706 | 0.0179 | 0.0379 | 0.0466 | 0.0341 | 2.69 |
| F a | 0.5840 | 0.8809 | 0.6582 | 0.0189 | 0.0335 | 0.0639 | 0.0387 | 3.06 |
| F a | 0.1895 | 0.4660 | 0.8503 | 0.0179 | 0.0309 | 0.0398 | 0.0295 | 2.33 |
| F a | 0.6017 | 0.1202 | 0.1818 | 0.0265 | 0.0300 | 0.0410 | 0.0325 | 2.57 |
| F a | 0.3052 | 0.9205 | 0.0909 | 0.0230 | 0.0302 | 0.0456 | 0.0329 | 2.60 |
| F a | 0.8551 | 0.4435 | 0.6843 | 0.0243 | 0.0321 | 0.0842 | 0.0469 | 3.70 |
| F a | 0.4982 | 0.6634 | 0.9759 | 0.0198 | 0.0232 | 0.0436 | 0.0289 | 2.28 |
| F a | 0.8064 | 0.9202 | 0.0910 | 0.0238 | 0.0301 | 0.0448 | 0.0329 | 2.60 |
| F a | 0.3165 | 0.4320 | 0.6071 | 0.0812 | 0.1388 | 0.2218 | 0.1473 | 11.63 |
| F a | 0.3245 | 0.3031 | 0.6197 | 0.1391 | 0.2194 | 0.6464 | 0.3350 | 26.45 |
| F a | 0.9878 | 0.7476 | 0.4408 | 0.0172 | 0.0273 | 0.0617 | 0.0354 | 2.80 |
| F a | 0.7928 | 0.6494 | 0.5602 | 0.0225 | 0.0241 | 0.0616 | 0.0361 | 2.85 |
| F a | 0.9234 | 0.9556 | 0.8231 | 0.0238 | 0.0326 | 0.2127 | 0.0897 | 7.08 |
| F a | 0.4784 | 0.7474 | 0.4407 | 0.0164 | 0.0283 | 0.0615 | 0.0354 | 2.79 |
| F a | 0.0956 | 0.7768 | 0.1711 | 0.0222 | 0.0526 | 0.0759 | 0.0502 | 3.97 |
| F a | 0.6796 | 0.4657 | 0.8496 | 0.0166 | 0.0320 | 0.0401 | 0.0296 | 2.33 |
| F a | 0.9283 | 0.9709 | 0.3083 | 0.0278 | 0.0534 | 0.0949 | 0.0587 | 4.64 |
| F a | 0.9807 | 0.6650 | 0.9450 | 0.0243 | 0.0326 | 0.0415 | 0.0328 | 2.59 |
| F a | 0.1143 | 0.1110 | 0.2059 | 0.0299 | 0.0327 | 0.0653 | 0.0426 | 3.37 |
| F a | 0.1304 | 0.6675 | 0.7680 | 0.0194 | 0.0447 | 0.0854 | 0.0498 | 3.93 |
| F a | 0.4004 | 0.9699 | 0.3087 | 0.0292 | 0.0521 | 0.0950 | 0.0588 | 4.64 |
| F a | 0.6580 | 0.6657 | 0.7657 | 0.0210 | 0.0431 | 0.0855 | 0.0498 | 3.94 |
| V a | 0.8704 | 0.0264 | 0.7149 | 0.0213 | 0.0318 | 0.1333 | 0.0621 | 4.90 |
| V a | 0.5315 | 0.0248 | 0.0406 | 0.0204 | 0.0225 | 0.0281 | 0.0237 | 1.87 |
| V a | 0.9119 | 0.5817 | 0.8029 | 0.0167 | 0.0203 | 0.0476 | 0.0282 | 2.23 |
| V a | 0.1177 | 0.9490 | 0.2141 | 0.0238 | 0.0293 | 0.0421 | 0.0317 | 2.50 |
| Cr a | 0.0728 | 0.4225 | 0.1241 | 0.0158 | 0.0180 | 0.0224 | 0.0188 | 1.48 |
| Cr a | 0.7216 | 0.6025 | 0.4173 | 0.0174 | 0.0207 | 0.0587 | 0.0323 | 2.55 |
| Ge a | 0.2873 | 0.8155 | 0.5488 | 0.0135 | 0.0227 | 0.0450 | 0.0271 | 2.14 |
| Ge a | 0.4902 | 0.4945 | 0.9601 | 0.0118 | 0.0200 | 0.0251 | 0.0190 | 1.50 |

| T (K) | Mean U of F | Mean U of V | Mean U of Cr | Mean U of Ge |
| --- | --- | --- | --- | --- |
| 0 | 0.0061 | 0.0027 | 0.0023 | 0.0018 |
| 100 | 0.0199 | 0.0126 | 0.0090 | 0.0081 |
| 200 | 0.0374 | 0.0245 | 0.0172 | 0.0155 |
| 300 | 0.0554 | 0.0364 | 0.0255 | 0.0230 |
| 400 | 0.0735 | 0.0484 | 0.0339 | 0.0306 |
| 600 | 0.1098 | 0.0725 | 0.0507 | 0.0458 |
| 900 | 0.1644 | 0.1086 | 0.0759 | 0.0686 |

#### The strongest X-ray line, worked through

For 0 1 0, d = 9.9762 Å, so 2θ = 8.86° and sin θ/λ = 0.0501 per Å. Each element's sum is over its atoms in the calculated cell of 48, and holds their phases and thermal factors.

| Element | f (electrons) | Sum, real part | Imaginary part |
| --- | --- | --- | --- |
| F | 8.81 | −1.539 | −3.266 |
| V | 22.21 | 2.038 | −0.482 |
| Cr | 23.33 | −1.672 | −0.128 |
| Ge | 31.28 | −0.598 | −0.875 |

Adding f times each sum gives |F| = 74.5 electrons. The line's strength is |F|² times the number of equivalent reflections, 2, times the Lorentz and polarisation factor (1 + cos²2θ)/(sin²θ·cos θ) = 332.5. Neutrons have the same form without the factor 1 + cos²2θ.

#### Lines

From 2θ = 3.1° to 70°, 336 distinct reflections reach 1% of the strongest for X-rays or for neutrons. These are the 150 strongest. Reflections that overlap are listed apart.

| h k l | d (Å) | 2θ (°) | Equivalents | X-ray F (electrons) | X-ray strength (strongest = 100) | Neutron F (fm) | Neutron strength (strongest = 100) |
| --- | --- | --- | --- | --- | --- | --- | --- |
| 0 0 1 | 11.8205 | 7.47 | 2 | 56.9 | 81.9 | 18.6 | 44.6 |
| 0 1 0 | 9.9762 | 8.86 | 2 | 74.5 | 100.0 | 33.0 | 100.0 |
| 0 1 −1 | 9.1151 | 9.70 | 2 | 70.5 | 74.5 | 32.2 | 79.5 |
| 0 1 1 | 6.6855 | 13.23 | 2 | 90.9 | 66.1 | 34.6 | 49.6 |
| 0 1 −2 | 5.9404 | 14.90 | 2 | 98.0 | 60.3 | 30.6 | 30.7 |
| 0 0 2 | 5.9102 | 14.98 | 2 | 53.7 | 17.9 | 24.5 | 19.5 |
| 1 0 0 | 5.2596 | 16.84 | 2 | 17.6 | 1.5 | 13.1 | 4.4 |
| 1 0 −1 | 5.2590 | 16.85 | 2 | 17.4 | 1.5 | 13.1 | 4.4 |
| 0 2 −1 | 5.1980 | 17.04 | 2 | 48.9 | 11.4 | 18.2 | 8.3 |
| 0 2 0 | 4.9881 | 17.77 | 2 | 136.6 | 81.8 | 35.5 | 29.1 |
| 0 2 −2 | 4.5576 | 19.46 | 2 | 89.3 | 29.0 | 22.4 | 9.7 |
| 0 1 2 | 4.5169 | 19.64 | 2 | 70.8 | 17.9 | 17.2 | 5.6 |
| 1 0 1 | 4.4519 | 19.93 | 2 | 47.9 | 7.9 | 5.1 | 0.5 |
| 1 0 −2 | 4.4509 | 19.93 | 2 | 49.2 | 8.4 | 5.4 | 0.5 |
| 0 2 1 | 4.1636 | 21.32 | 2 | 94.9 | 27.1 | 16.6 | 4.5 |
| 0 1 −3 | 4.1185 | 21.56 | 2 | 53.3 | 8.3 | 11.9 | 2.2 |
| −1 1 2 | 3.8274 | 23.22 | 2 | 76.6 | 14.8 | 18.1 | 4.5 |
| 1 1 1 | 3.8272 | 23.22 | 2 | 76.6 | 14.8 | 18.7 | 4.8 |
| 1 −2 0 | 3.7492 | 23.71 | 2 | 85.4 | 17.6 | 26.8 | 9.5 |
| 1 2 −1 | 3.7474 | 23.72 | 2 | 86.1 | 17.8 | 26.8 | 9.5 |
| 0 2 −3 | 3.6863 | 24.12 | 2 | 86.7 | 17.5 | 20.3 | 5.3 |
| 1 −2 1 | 3.6488 | 24.37 | 2 | 101.3 | 23.3 | 15.0 | 2.8 |
| 1 2 −2 | 3.6468 | 24.39 | 2 | 100.9 | 23.1 | 14.7 | 2.7 |
| 1 −1 2 | 3.6229 | 24.55 | 2 | 66.6 | 9.9 | 19.6 | 4.7 |
| 1 1 −3 | 3.6213 | 24.56 | 2 | 66.6 | 9.9 | 19.6 | 4.8 |
| 1 0 2 | 3.5561 | 25.02 | 2 | 165.7 | 59.1 | 45.1 | 24.2 |
| 1 0 −3 | 3.5553 | 25.03 | 2 | 166.2 | 59.4 | 45.6 | 24.7 |
| −1 2 1 | 3.5032 | 25.40 | 2 | 94.0 | 18.4 | 22.0 | 5.6 |
| 1 2 0 | 3.5020 | 25.41 | 2 | 94.3 | 18.5 | 22.1 | 5.6 |
| 0 2 2 | 3.3427 | 26.65 | 2 | 49.4 | 4.6 | 23.5 | 5.8 |
| 1 −2 2 | 3.2722 | 27.23 | 2 | 105.2 | 19.9 | 23.8 | 5.7 |
| 1 2 −3 | 3.2705 | 27.25 | 2 | 105.2 | 19.9 | 23.8 | 5.8 |
| 0 1 −4 | 3.1026 | 28.75 | 2 | 44.4 | 3.2 | 19.7 | 3.6 |
| −1 2 2 | 3.0694 | 29.07 | 2 | 60.4 | 5.7 | 20.6 | 3.8 |
| 1 2 1 | 3.0688 | 29.07 | 2 | 60.6 | 5.7 | 20.9 | 3.9 |
| 0 2 −4 | 2.9702 | 30.06 | 2 | 53.5 | 4.2 | 22.8 | 4.4 |
| 1 −1 3 | 2.9624 | 30.14 | 2 | 60.8 | 5.4 | 8.4 | 0.6 |
| 1 1 −4 | 2.9613 | 30.15 | 2 | 61.1 | 5.4 | 8.1 | 0.5 |
| 1 −3 0 | 2.9016 | 30.79 | 2 | 62.4 | 5.4 | 23.7 | 4.5 |
| 1 3 −1 | 2.9003 | 30.80 | 2 | 61.0 | 5.2 | 23.1 | 4.3 |
| 1 −3 2 | 2.7661 | 32.34 | 2 | 72.2 | 6.5 | 21.1 | 3.2 |
| 1 3 −3 | 2.7648 | 32.35 | 2 | 72.9 | 6.6 | 21.6 | 3.4 |
| 2 0 −1 | 2.6972 | 33.19 | 2 | 124.9 | 18.4 | 0.9 | 0.0 |
| 0 1 4 | 2.6240 | 34.14 | 2 | 82.9 | 7.6 | 36.4 | 8.8 |
| 0 4 −2 | 2.5990 | 34.48 | 2 | 67.0 | 4.9 | 56.2 | 20.5 |
| 0 3 2 | 2.5814 | 34.72 | 2 | 67.7 | 4.9 | 5.5 | 0.2 |
| 1 1 3 | 2.5806 | 34.74 | 2 | 73.2 | 5.7 | 11.3 | 0.8 |
| −1 1 4 | 2.5804 | 34.74 | 2 | 73.6 | 5.8 | 11.1 | 0.8 |
| 0 4 0 | 2.4941 | 35.98 | 2 | 6.9 | 0.0 | 31.7 | 6.1 |
| 0 1 −5 | 2.4759 | 36.25 | 2 | 45.5 | 2.0 | 32.8 | 6.4 |
| 0 4 −3 | 2.4757 | 36.26 | 2 | 20.3 | 0.4 | 35.1 | 7.3 |
| 2 0 1 | 2.4540 | 36.59 | 2 | 53.8 | 2.8 | 35.5 | 7.4 |
| 2 0 −3 | 2.4536 | 36.59 | 2 | 55.7 | 3.0 | 37.1 | 8.0 |
| 0 2 −5 | 2.4439 | 36.74 | 2 | 26.3 | 0.7 | 37.7 | 8.2 |
| 0 0 5 | 2.3641 | 38.03 | 2 | 70.0 | 4.3 | 34.4 | 6.4 |
| 1 −4 1 | 2.3561 | 38.17 | 2 | 91.3 | 7.2 | 5.4 | 0.2 |
| 1 4 −2 | 2.3551 | 38.18 | 2 | 92.6 | 7.4 | 4.8 | 0.1 |
| 0 4 1 | 2.3027 | 39.09 | 2 | 10.0 | 0.1 | 58.5 | 17.7 |
| 0 3 −5 | 2.2832 | 39.43 | 2 | 29.1 | 0.7 | 86.8 | 38.4 |
| 0 4 −4 | 2.2788 | 39.51 | 2 | 29.4 | 0.7 | 41.4 | 8.7 |
| −2 2 2 | 2.2640 | 39.78 | 2 | 34.4 | 0.9 | 70.4 | 24.8 |
| 2 2 0 | 2.2635 | 39.79 | 2 | 35.1 | 1.0 | 69.7 | 24.3 |
| 0 2 4 | 2.2585 | 39.88 | 2 | 73.8 | 4.3 | 88.7 | 39.3 |
| 2 −1 2 | 2.2568 | 39.91 | 2 | 25.4 | 0.5 | 34.5 | 5.9 |
| 2 1 −4 | 2.2560 | 39.93 | 2 | 26.2 | 0.5 | 35.3 | 6.2 |
| 0 3 3 | 2.2285 | 40.44 | 2 | 5.1 | 0.0 | 46.5 | 10.5 |
| 2 0 2 | 2.2259 | 40.49 | 2 | 93.2 | 6.6 | 99.1 | 47.7 |
| 2 0 −4 | 2.2255 | 40.50 | 2 | 92.1 | 6.4 | 98.1 | 46.7 |
| 2 −2 2 | 2.1773 | 41.44 | 2 | 17.4 | 0.2 | 41.6 | 8.0 |
| 2 2 −4 | 2.1762 | 41.46 | 2 | 17.1 | 0.2 | 41.8 | 8.1 |
| 2 −3 0 | 2.1348 | 42.30 | 2 | 47.0 | 1.5 | 38.1 | 6.5 |
| 2 3 −2 | 2.1337 | 42.32 | 2 | 43.7 | 1.3 | 35.4 | 5.6 |
| 2 −3 1 | 2.1064 | 42.90 | 2 | 111.7 | 8.3 | 98.7 | 42.7 |
| 2 3 −3 | 2.1053 | 42.92 | 2 | 113.3 | 8.6 | 100.0 | 43.8 |
| −2 2 3 | 2.0993 | 43.05 | 2 | 19.6 | 0.3 | 34.0 | 5.0 |
| 2 2 1 | 2.0990 | 43.06 | 2 | 19.8 | 0.3 | 33.7 | 4.9 |
| 2 1 2 | 2.0970 | 43.10 | 2 | 106.8 | 7.5 | 101.5 | 44.7 |
| −2 1 4 | 2.0969 | 43.11 | 2 | 107.1 | 7.6 | 102.1 | 45.3 |
| −2 3 1 | 2.0952 | 43.14 | 2 | 42.7 | 1.2 | 31.2 | 4.2 |
| 2 3 −1 | 2.0944 | 43.16 | 2 | 42.9 | 1.2 | 31.9 | 4.4 |
| 0 5 −2 | 2.0937 | 43.17 | 2 | 25.1 | 0.4 | 30.8 | 4.1 |
| 0 5 −1 | 2.0739 | 43.61 | 2 | 132.6 | 11.3 | 106.2 | 48.0 |
| 1 2 −6 | 2.0661 | 43.78 | 2 | 51.2 | 1.7 | 29.4 | 3.6 |
| 0 2 −6 | 2.0593 | 43.93 | 2 | 44.3 | 1.2 | 43.0 | 7.8 |
| 0 1 −6 | 2.0555 | 44.02 | 2 | 39.5 | 1.0 | 58.6 | 14.4 |
| 0 5 −3 | 2.0495 | 44.15 | 2 | 53.4 | 1.8 | 55.8 | 13.0 |
| 2 −1 3 | 2.0359 | 44.46 | 2 | 38.5 | 0.9 | 42.9 | 7.6 |
| 2 1 −5 | 2.0352 | 44.48 | 2 | 39.1 | 0.9 | 43.0 | 7.6 |
| 0 5 0 | 1.9952 | 45.42 | 2 | 15.8 | 0.1 | 60.1 | 14.3 |
| 2 0 3 | 1.9924 | 45.49 | 2 | 50.7 | 1.5 | 30.2 | 3.6 |
| 2 0 −5 | 1.9920 | 45.50 | 2 | 54.1 | 1.7 | 32.9 | 4.3 |
| 0 3 −6 | 1.9801 | 45.79 | 2 | 38.7 | 0.9 | 62.6 | 15.3 |
| 0 5 −4 | 1.9524 | 46.47 | 2 | 78.1 | 3.4 | 43.3 | 7.2 |
| 0 3 4 | 1.9354 | 46.91 | 2 | 42.7 | 1.0 | 47.5 | 8.5 |
| 0 2 5 | 1.9216 | 47.26 | 2 | 89.8 | 4.3 | 64.4 | 15.4 |
| 2 −3 3 | 1.8891 | 48.13 | 2 | 47.1 | 1.1 | 44.2 | 7.0 |
| 2 3 −5 | 1.8881 | 48.16 | 2 | 46.8 | 1.1 | 44.6 | 7.2 |
| 2 −4 0 | 1.8746 | 48.52 | 2 | 16.0 | 0.1 | 31.7 | 3.6 |
| 2 4 −2 | 1.8737 | 48.55 | 2 | 16.8 | 0.1 | 32.3 | 3.7 |
| 2 −4 1 | 1.8720 | 48.60 | 2 | 56.4 | 1.6 | 59.6 | 12.6 |
| 2 4 −3 | 1.8710 | 48.62 | 2 | 56.9 | 1.6 | 60.0 | 12.7 |
| −2 3 3 | 1.8651 | 48.79 | 2 | 75.9 | 2.9 | 33.3 | 3.9 |
| 2 3 1 | 1.8647 | 48.80 | 2 | 73.9 | 2.7 | 33.8 | 4.0 |
| 0 1 6 | 1.8297 | 49.80 | 2 | 112.6 | 6.1 | 34.8 | 4.1 |
| 2 −1 4 | 1.8243 | 49.95 | 2 | 71.1 | 2.4 | 51.8 | 9.1 |
| 2 1 −6 | 1.8237 | 49.97 | 2 | 69.8 | 2.3 | 50.7 | 8.7 |
| 0 5 −5 | 1.8230 | 49.99 | 2 | 45.1 | 1.0 | 33.8 | 3.8 |
| 1 −2 6 | 1.7970 | 50.76 | 2 | 33.9 | 0.5 | 34.6 | 3.9 |
| 1 2 −7 | 1.7966 | 50.78 | 2 | 34.3 | 0.5 | 35.6 | 4.2 |
| 2 0 4 | 1.7781 | 51.34 | 2 | 73.1 | 2.4 | 54.2 | 9.5 |
| 2 0 −6 | 1.7777 | 51.36 | 2 | 72.3 | 2.3 | 53.5 | 9.2 |
| 0 2 −7 | 1.7719 | 51.54 | 2 | 41.9 | 0.8 | 42.7 | 5.8 |
| −2 4 2 | 1.7516 | 52.18 | 2 | 90.1 | 3.5 | 38.6 | 4.7 |
| 2 4 0 | 1.7510 | 52.20 | 2 | 91.2 | 3.6 | 37.6 | 4.4 |
| 2 −3 4 | 1.7431 | 52.45 | 2 | 122.1 | 6.3 | 47.8 | 7.1 |
| 2 3 −6 | 1.7423 | 52.48 | 2 | 122.8 | 6.4 | 47.5 | 7.0 |
| 0 3 −7 | 1.7340 | 52.75 | 2 | 32.8 | 0.5 | 36.3 | 4.1 |
| 0 6 −3 | 1.7327 | 52.79 | 2 | 101.8 | 4.3 | 36.2 | 4.0 |
| −2 2 5 | 1.7316 | 52.83 | 2 | 93.5 | 3.6 | 73.1 | 16.5 |
| 2 2 3 | 1.7316 | 52.83 | 2 | 92.6 | 3.6 | 72.7 | 16.3 |
| −1 3 5 | 1.7163 | 53.34 | 2 | 99.7 | 4.1 | 30.6 | 2.8 |
| 1 3 4 | 1.7162 | 53.34 | 2 | 98.2 | 3.9 | 29.5 | 2.6 |
| 3 0 1 | 1.6808 | 54.55 | 2 | 96.3 | 3.6 | 26.6 | 2.1 |
| 3 0 −4 | 1.6806 | 54.56 | 2 | 95.6 | 3.5 | 26.1 | 2.0 |
| 0 6 0 | 1.6627 | 55.20 | 2 | 56.3 | 1.2 | 53.0 | 8.0 |
| 2 −1 5 | 1.6351 | 56.21 | 2 | 110.0 | 4.4 | 56.8 | 9.0 |
| 2 1 −7 | 1.6346 | 56.23 | 2 | 112.4 | 4.6 | 58.6 | 9.6 |
| 0 6 −5 | 1.6104 | 57.15 | 2 | 47.8 | 0.8 | 53.9 | 7.9 |
| −2 5 1 | 1.6044 | 57.39 | 2 | 79.6 | 2.2 | 46.7 | 5.9 |
| 2 5 −1 | 1.6037 | 57.41 | 2 | 79.5 | 2.2 | 47.2 | 6.0 |
| 2 1 5 | 1.5143 | 61.15 | 2 | 103.7 | 3.2 | 43.4 | 4.6 |
| −2 1 7 | 1.5141 | 61.16 | 2 | 104.0 | 3.2 | 43.7 | 4.7 |
| 2 5 −6 | 1.5100 | 61.35 | 2 | 59.9 | 1.1 | 38.4 | 3.6 |
| 0 4 5 | 1.5023 | 61.69 | 2 | 37.3 | 0.4 | 44.2 | 4.7 |
| 0 7 −2 | 1.4930 | 62.12 | 2 | 57.9 | 1.0 | 42.3 | 4.3 |
| 0 0 8 | 1.4776 | 62.84 | 2 | 60.5 | 1.0 | 41.7 | 4.1 |
| 2 −1 6 | 1.4714 | 63.14 | 2 | 67.0 | 1.3 | 42.5 | 4.2 |
| 0 7 −4 | 1.4710 | 63.15 | 2 | 65.0 | 1.2 | 49.1 | 5.6 |
| 2 1 −8 | 1.4710 | 63.16 | 2 | 67.5 | 1.3 | 43.2 | 4.4 |
| −2 5 3 | 1.4605 | 63.66 | 2 | 72.7 | 1.4 | 46.7 | 5.0 |
| 2 5 1 | 1.4601 | 63.68 | 2 | 72.8 | 1.5 | 46.8 | 5.0 |
| 2 −6 2 | 1.4582 | 63.78 | 2 | 92.9 | 2.4 | 40.7 | 3.8 |
| 2 6 −4 | 1.4575 | 63.81 | 2 | 92.5 | 2.3 | 40.7 | 3.8 |
| 2 −5 5 | 1.4271 | 65.33 | 2 | 52.2 | 0.7 | 43.5 | 4.2 |
| 2 5 −7 | 1.4264 | 65.37 | 2 | 52.1 | 0.7 | 43.5 | 4.2 |
| −2 5 4 | 1.3730 | 68.26 | 2 | 83.9 | 1.7 | 48.2 | 4.9 |
| 2 5 2 | 1.3727 | 68.27 | 2 | 83.9 | 1.7 | 48.7 | 5.0 |
| 0 1 −9 | 1.3568 | 69.19 | 2 | 49.1 | 0.6 | 42.0 | 3.6 |
| 0 3 7 | 1.3488 | 69.65 | 2 | 77.9 | 1.4 | 48.1 | 4.7 |
| 4 0 −2 | 1.3486 | 69.66 | 2 | 206.3 | 9.6 | 172.7 | 60.7 |

### Limits

As a test, six supercells were drawn from the harmonic phonons' own distribution of displacements, with zero-point motion. This is the rms force that the harmonic constants miss in them, as a share of the whole, at the first of 100, 300 and 600 K where it passes 40%. The test's supercell is smaller than the phonons', and has harmonic constants of its own. A large share need not shift an element's mean frequency much.

| T (K) | All atoms of ordering F3-8 | F | V | Cr | Ge |
| --- | --- | --- | --- | --- | --- |
| 300 | 51% | 60% | 32% | 30% | 28% |

| T (K) | All atoms of ordering F3-3 | F | V | Cr | Ge |
| --- | --- | --- | --- | --- | --- |
| 300 | 48% | 57% | 30% | 32% | 29% |

| T (K) | All atoms of ordering F3-1 | F | V | Cr | Ge |
| --- | --- | --- | --- | --- | --- |
| 300 | 60% | 69% | 35% | 28% | 52% |

Texture, absorption, anomalous scattering and diffuse scattering are left out. No thermal expansion could be calculated for ordering F3-8, so its cell is the static one, and a warm sample's lines would shift. No thermal expansion could be calculated for ordering F3-3, so its cell is the static one, and a warm sample's lines would shift. No thermal expansion could be calculated for ordering F3-1, so its cell is the static one, and a warm sample's lines would shift. Each ordering is periodic, so lines that come only from its order would be weaker, broader or absent in a disordered sample. The neutron pattern is the nuclei's alone, with no magnetic lines. With the force constants interpolated between the supercell's own wave vectors, ordering F3-8 has imaginary modes down to 0.23i THz, which are left out of any sum that meets them. At q = (0, −1/2, −1/2) in the conventional cell's reciprocal axes, interpolation gives 0.17i THz, and a supercell that holds that wave vector gives 0.19i THz. So the potential has a weak instability there, and values that hang on the lowest modes are unsure. With the force constants interpolated between the supercell's own wave vectors, ordering F3-3 has imaginary modes down to 0.40i THz, which are left out of any sum that meets them. At q = (0, 1/2, 1/2) in the conventional cell's reciprocal axes, interpolation gives 0.39i THz, and a supercell that holds that wave vector gives 0.23i THz. So the potential has a weak instability there, and values that hang on the lowest modes are unsure. With the force constants interpolated between the supercell's own wave vectors, ordering F3-1 has imaginary modes down to 0.42i THz, which are left out of any sum that meets them. At q = (0, 1/2, 1/2) in the conventional cell's reciprocal axes, interpolation gives 0.42i THz, and a supercell that holds that wave vector gives 0.24i THz. So the potential has a weak instability there, and values that hang on the lowest modes are unsure. In ordering F3-8 51% of the rms force at 300 K isn't harmonic, so its values at that temperature and above are rough. In ordering F3-3 48% of the rms force at 300 K isn't harmonic, so its values at that temperature and above are rough. In ordering F3-1 60% of the rms force at 300 K isn't harmonic, so its values at that temperature and above are rough. No separate long-range electric term is added to the phonons, so the splitting of longitudinal from transverse optical modes is missing at Γ and rough near it.

## Local structure and the atoms' vibrations of polymorph F3

The phonons here are calculated in the learned interatomic potential that was used for the structure search.

Total scattering and X-ray absorption fine structure see distances between atoms, blurred by vibration. Neighbours tend to move together, so the blur is less than their separate motions would give. For two atoms joined by the unit vector d, the mean square relative displacement is σ² = d·U₁·d + d·U₂·d − 2⟨(d·u₁)(d·u₂)⟩, where U is an atom's own mean square displacement and the last term is summed over all the phonons with their phases.

Polymorph F3 is an ensemble of orderings. This covers ordering F3-8 (P1, 48 atoms), ordering F3-3 (P1, 48 atoms) and ordering F3-1 (P1, 48 atoms), which stand for 57%, 31% and 11% of its weight at 300 K, each for itself and for any uncalculated orderings that are assigned to it.

### Ordering F3-8

The phonons are the learned potential's, from a supercell of 2784 atoms and a mesh of 12×6×6 wave vectors. Distances are those of its static structure, with no thermal expansion.

#### Near contacts

Each row is a set of contacts that symmetry makes equal, in the first shell of its two elements. Two elements are listed if their shortest distance is within 1.25 times the larger of their nearest-neighbour distances. A shell ends at the widest gap in their distances that begins within 1.35 times the shortest. σ² is in Å². The last column is the share of the two atoms' separate motion at 300 K that their moving together removes.

| Pair | Length (Å) | In the primitive cell | σ² at 20 K | σ² at 100 K | σ² at 200 K | σ² at 300 K | σ² at 450 K | σ² at 600 K | Correlation |
| --- | --- | --- | --- | --- | --- | --- | --- | --- | --- |
| F–F | 1.412 | 1 | 0.0019 | 0.0019 | 0.0019 | 0.0019 | 0.0021 | 0.0023 | 99% |
| V–F | 1.684 | 2 | 0.0015 | 0.0015 | 0.0015 | 0.0016 | 0.0018 | 0.0021 | 98% |
| V–F | 1.689 | 2 | 0.0015 | 0.0015 | 0.0016 | 0.0016 | 0.0018 | 0.0021 | 98% |
| V–F | 1.691 | 2 | 0.0016 | 0.0016 | 0.0016 | 0.0016 | 0.0019 | 0.0021 | 95% |
| V–F | 1.694 | 2 | 0.0016 | 0.0016 | 0.0016 | 0.0016 | 0.0019 | 0.0022 | 97% |
| V–F | 1.708 | 1 | 0.0016 | 0.0016 | 0.0016 | 0.0017 | 0.0019 | 0.0022 | 96% |
| V–F | 1.709 | 1 | 0.0016 | 0.0016 | 0.0016 | 0.0017 | 0.0019 | 0.0022 | 99% |
| V–F | 1.710 | 1 | 0.0016 | 0.0016 | 0.0016 | 0.0017 | 0.0019 | 0.0022 | 96% |
| V–F | 1.711 | 1 | 0.0016 | 0.0016 | 0.0016 | 0.0017 | 0.0019 | 0.0023 | 97% |
| V–F | 1.712 | 1 | 0.0016 | 0.0016 | 0.0016 | 0.0017 | 0.0020 | 0.0023 | 99% |
| V–F | 1.713 | 1 | 0.0016 | 0.0016 | 0.0016 | 0.0017 | 0.0019 | 0.0023 | 98% |
| V–F | 1.718 | 1 | 0.0016 | 0.0016 | 0.0017 | 0.0017 | 0.0020 | 0.0023 | 96% |
| V–F | 1.737 | 1 | 0.0017 | 0.0017 | 0.0017 | 0.0018 | 0.0021 | 0.0025 | 98% |
| V–F | 1.962 | 2 | 0.0030 | 0.0031 | 0.0037 | 0.0046 | 0.0061 | 0.0078 | 92% |
| V–F | 1.990 | 2 | 0.0030 | 0.0032 | 0.0039 | 0.0048 | 0.0065 | 0.0083 | 86% |
| V–F | 2.010 | 2 | 0.0032 | 0.0034 | 0.0042 | 0.0054 | 0.0073 | 0.0094 | 93% |
| V–F | 2.025 | 2 | 0.0032 | 0.0035 | 0.0044 | 0.0056 | 0.0077 | 0.0099 | 92% |
| Cr–F | 1.680 | 1 | 0.0016 | 0.0016 | 0.0016 | 0.0016 | 0.0019 | 0.0022 | 97% |
| Cr–F | 1.685 | 1 | 0.0016 | 0.0016 | 0.0016 | 0.0017 | 0.0019 | 0.0022 | 97% |
| Cr–F | 1.689 | 1 | 0.0016 | 0.0016 | 0.0016 | 0.0017 | 0.0019 | 0.0023 | 98% |
| Cr–F | 1.691 | 2 | 0.0016 | 0.0016 | 0.0016 | 0.0016 | 0.0019 | 0.0021 | 97% |
| Cr–F | 1.698 | 1 | 0.0016 | 0.0016 | 0.0017 | 0.0018 | 0.0020 | 0.0024 | 97% |
| Cr–F | 1.706 | 2 | 0.0016 | 0.0016 | 0.0016 | 0.0017 | 0.0020 | 0.0023 | 96% |
| Cr–F | 1.947 | 2 | 0.0029 | 0.0030 | 0.0035 | 0.0043 | 0.0057 | 0.0072 | 91% |
| Cr–F | 2.009 | 2 | 0.0030 | 0.0032 | 0.0039 | 0.0049 | 0.0066 | 0.0084 | 91% |
| Ge–F | 1.703 | 1 | 0.0015 | 0.0015 | 0.0016 | 0.0016 | 0.0019 | 0.0022 | 97% |
| Ge–F | 1.705 | 1 | 0.0015 | 0.0015 | 0.0016 | 0.0017 | 0.0019 | 0.0023 | 98% |
| Ge–F | 1.707 | 1 | 0.0016 | 0.0016 | 0.0016 | 0.0017 | 0.0019 | 0.0023 | 96% |
| Ge–F | 1.710 | 1 | 0.0016 | 0.0016 | 0.0016 | 0.0017 | 0.0020 | 0.0023 | 98% |
| Ge–F | 1.833 | 2 | 0.0023 | 0.0023 | 0.0025 | 0.0029 | 0.0037 | 0.0047 | 91% |
| Ge–F | 1.837 | 2 | 0.0023 | 0.0024 | 0.0027 | 0.0032 | 0.0041 | 0.0051 | 92% |
| Ge–F | 1.856 | 2 | 0.0025 | 0.0025 | 0.0029 | 0.0035 | 0.0045 | 0.0057 | 91% |
| Ge–F | 1.861 | 2 | 0.0025 | 0.0026 | 0.0029 | 0.0035 | 0.0046 | 0.0059 | 90% |

Where a shell is narrow, a measurement sees its thermal σ² and the static variance of its lengths added together. By kind, and split at any gap of over 0.2 Å, these are:

| Pair | Contacts in the primitive cell | Mean length (Å) | Static variance (Å²) | Thermal σ² at 20 K (Å²) | At 300 K | Range of lengths (Å) | Range of σ² at 300 K |
| --- | --- | --- | --- | --- | --- | --- | --- |
| F–F | 1 | 1.412 | 0.0000 | 0.0019 | 0.0019 | 1.412 to 1.412 | 0.0019 to 0.0019 |
| V–F from 1.68 Å | 16 | 1.702 | 0.0002 | 0.0016 | 0.0017 | 1.684 to 1.737 | 0.0016 to 0.0018 |
| V–F from 1.96 Å | 8 | 1.997 | 0.0006 | 0.0031 | 0.0051 | 1.962 to 2.025 | 0.0046 to 0.0056 |
| Cr–F from 1.68 Å | 8 | 1.693 | 0.0001 | 0.0016 | 0.0017 | 1.680 to 1.706 | 0.0016 to 0.0018 |
| Cr–F from 1.95 Å | 4 | 1.978 | 0.0010 | 0.0029 | 0.0046 | 1.947 to 2.009 | 0.0043 to 0.0049 |
| Ge–F | 12 | 1.800 | 0.0045 | 0.0021 | 0.0027 | 1.703 to 1.861 | 0.0016 to 0.0035 |

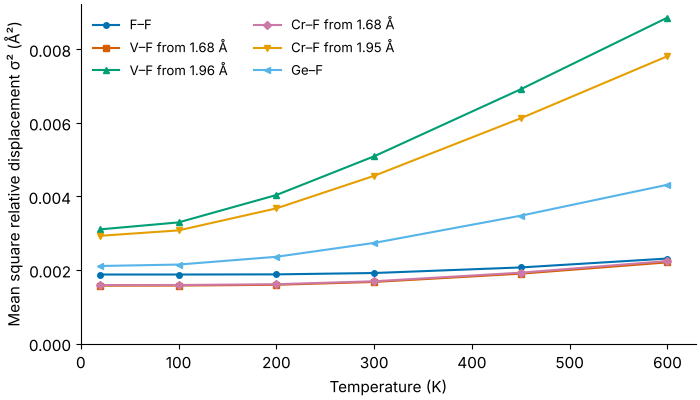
The mean σ² of each kind of near contact in ordering F3-8. A stiff bond has a small value that rises slowly.

#### Pair distribution

Every pair within 13.5 Å adds a Gaussian of variance σ² at its distance. With ρᵢⱼ(r) the pairs of two elements per Å and per atom, each counted from both of its atoms, ρ the atoms per Å³ and w an element's weight, G(r) = Σ wᵢ·wⱼ·ρᵢⱼ(r)/(⟨w⟩²·r) − 4πr·ρ. Here ρ = 1/14.336. For X-rays w is taken as the atomic number, and for neutrons it is the natural element's scattering length in pymatgen's table. That length is negative for V, whose pairs with the other elements give negative peaks. At 300 K, in 1/Å²:

| r (Å) | X-rays | neutrons |
| --- | --- | --- |
| 1.20 | −1.05 | −1.05 |
| 1.30 | −1.13 | −1.12 |
| 1.40 | −1.07 | −0.91 |
| 1.50 | −1.29 | −1.27 |
| 1.60 | −0.73 | −1.23 |
| 1.70 | 8.89 | 1.36 |
| 1.80 | 1.13 | 0.21 |
| 1.90 | 1.02 | −0.12 |
| 2.00 | 0.32 | −1.41 |
| 2.10 | −1.15 | −1.73 |
| 2.20 | −1.79 | −1.73 |
| 2.30 | −1.46 | −0.88 |
| 2.40 | −0.09 | 2.00 |
| 2.50 | 1.42 | 5.16 |
| 2.60 | 0.90 | 4.20 |
| 2.70 | −0.40 | 1.64 |
| 2.80 | −0.96 | 0.57 |
| 2.90 | −1.22 | 0.12 |
| 3.00 | −1.41 | −0.30 |
| 3.10 | −1.45 | −0.65 |
| 3.20 | −1.22 | −0.82 |
| 3.30 | −0.77 | −0.63 |
| 3.40 | −0.53 | −0.67 |
| 3.50 | 0.12 | −1.16 |
| 3.60 | 1.95 | −0.61 |
| 3.70 | 1.61 | −0.09 |
| 3.80 | 0.04 | −0.76 |
| 3.90 | −0.62 | −1.12 |
| 4.00 | −0.71 | −1.15 |
| 4.10 | −0.25 | −0.82 |
| 4.20 | 0.62 | −0.14 |
| 4.30 | 1.11 | 0.39 |
| 4.40 | 1.15 | 0.79 |
| 4.50 | 0.96 | 1.19 |
| 4.60 | 0.48 | 1.32 |
| 4.70 | 0.02 | 1.13 |
| 4.80 | −0.29 | 0.77 |
| 4.90 | −0.60 | 0.36 |
| 5.00 | −0.86 | 0.06 |
| 5.10 | −0.68 | 0.06 |
| 5.20 | 0.25 | 0.44 |
| 5.30 | 1.34 | 0.68 |
| 5.40 | 1.55 | 0.41 |
| 5.50 | 1.02 | −0.11 |
| 5.60 | 0.50 | −0.56 |
| 5.70 | 0.06 | −0.84 |
| 5.80 | −0.31 | −0.94 |
| 5.90 | −0.49 | −0.80 |
| 6.00 | −0.56 | −0.48 |
| 6.10 | −0.73 | −0.27 |
| 6.20 | −1.04 | −0.39 |
| 6.30 | −1.26 | −0.62 |
| 6.40 | −1.24 | −0.74 |
| 6.50 | −1.00 | −0.71 |
| 6.60 | −0.56 | −0.50 |
| 6.70 | −0.01 | −0.03 |
| 6.80 | 0.46 | 0.60 |
| 6.90 | 0.61 | 1.12 |
| 7.00 | 0.49 | 1.33 |
| 7.10 | 0.30 | 1.20 |
| 7.20 | 0.13 | 0.82 |
| 7.30 | −0.11 | 0.37 |
| 7.40 | −0.30 | −0.01 |
| 7.50 | −0.17 | −0.24 |
| 7.60 | 0.19 | −0.35 |
| 7.70 | 0.46 | −0.43 |
| 7.80 | 0.42 | −0.49 |
| 7.90 | 0.18 | −0.49 |
| 8.00 | −0.05 | −0.42 |

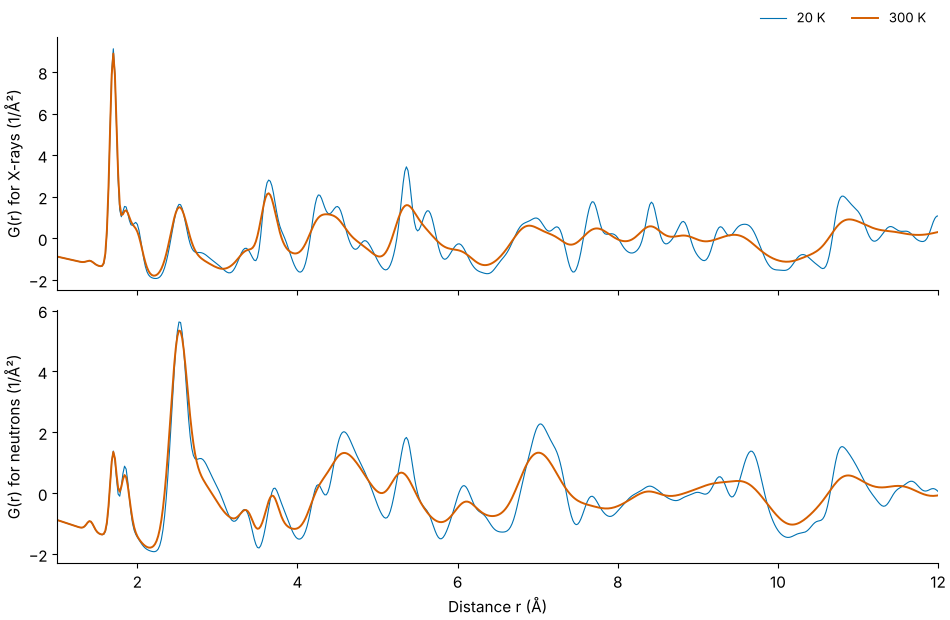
The reduced pair distribution function of ordering F3-8 at 20 and 300 K, weighted for X-rays and for neutrons. The peaks' widths come from harmonic vibration alone, with no instrument's blur.

#### Kinetic energies and isotopes

An atom's kinetic energy K is half of its share of every mode's energy, and its mean force constant is its mass times its mean square angular frequency. K exceeds the classical 3kT/2 by an amount that, when hot, goes as the force constant over the mass, so among one element's sites the stiffest draws the heavy isotopes most. Modes too soft to count elsewhere are given their classical energy here. For a nominal isotope one unit heavier than the element's mean mass m, whether or not it has one, ln β = (K/kT − 3/2)/(m + 1), to first order in the mass. For the first site below at 300 K that is (50.259/25.852 − 1.5)/(19.00 + 1) = 22.21×10⁻³. Between two phases at equilibrium the difference of their 1000 ln β is the vibrational part of the fractionation, per thousand. In the heaviest elements the nucleus's size matters more.

| Element | Atoms | Nearest neighbour (Å) | K at 20 K (meV) | K at 300 K | K at 600 K | Force constant (N/m) | 1000 ln β at 300 K | At 600 K |
| --- | --- | --- | --- | --- | --- | --- | --- | --- |
| F | 1 | 1.685 | 31.533 | 50.259 | 83.950 | 201 | 22.21 | 6.18 |
| F | 2 | 1.861 | 31.988 | 48.700 | 82.818 | 162 | 19.19 | 5.09 |
| F | 2 | 1.706 | 31.008 | 50.008 | 83.790 | 196 | 21.72 | 6.03 |
| F | 1 | 1.707 | 33.047 | 50.670 | 84.125 | 206 | 23.00 | 6.35 |
| F | 1 | 1.710 | 33.780 | 50.864 | 84.216 | 208 | 23.38 | 6.44 |
| F | 1 | 1.711 | 31.615 | 50.242 | 83.941 | 201 | 22.17 | 6.18 |
| F | 2 | 1.689 | 31.408 | 50.619 | 84.211 | 210 | 22.90 | 6.44 |
| F | 2 | 1.837 | 31.731 | 48.735 | 82.852 | 163 | 19.26 | 5.12 |
| F | 1 | 1.705 | 32.562 | 50.536 | 84.061 | 204 | 22.74 | 6.29 |
| F | 1 | 1.708 | 32.329 | 50.548 | 84.107 | 206 | 22.77 | 6.34 |
| F | 1 | 1.709 | 31.394 | 50.363 | 84.015 | 203 | 22.41 | 6.25 |
| F | 2 | 1.691 | 31.579 | 50.624 | 84.205 | 210 | 22.91 | 6.43 |
| F | 2 | 1.684 | 30.770 | 50.659 | 84.266 | 212 | 22.98 | 6.49 |
| F | 1 | 1.718 | 32.324 | 50.319 | 83.954 | 201 | 22.32 | 6.19 |
| F | 2 | 1.833 | 32.661 | 49.159 | 83.079 | 170 | 20.08 | 5.34 |
| F | 1 | 1.698 | 32.460 | 50.313 | 83.920 | 199 | 22.31 | 6.15 |
| F | 2 | 1.947 | 30.776 | 48.051 | 82.449 | 150 | 17.94 | 4.73 |
| F | 1 | 1.689 | 31.977 | 50.292 | 83.953 | 201 | 22.27 | 6.19 |
| F | 1 | 1.703 | 33.410 | 50.929 | 84.287 | 211 | 23.50 | 6.51 |
| F | 1 | 1.412 | 20.148 | 47.619 | 82.836 | 172 | 17.10 | 5.11 |
| F | 1 | 1.412 | 18.266 | 47.401 | 82.726 | 168 | 16.68 | 5.00 |
| F | 2 | 1.856 | 31.888 | 48.614 | 82.766 | 160 | 19.02 | 5.04 |
| F | 1 | 1.710 | 32.634 | 50.697 | 84.190 | 209 | 23.05 | 6.42 |
| F | 1 | 1.712 | 31.704 | 50.261 | 83.944 | 201 | 22.21 | 6.18 |
| F | 1 | 1.713 | 30.727 | 50.026 | 83.826 | 197 | 21.76 | 6.06 |
| F | 2 | 1.694 | 30.590 | 50.327 | 84.038 | 205 | 22.34 | 6.27 |
| F | 1 | 1.680 | 33.192 | 51.034 | 84.391 | 215 | 23.71 | 6.61 |
| F | 1 | 1.737 | 30.774 | 49.554 | 83.484 | 185 | 20.84 | 5.73 |
| F | 2 | 1.691 | 31.122 | 50.384 | 84.054 | 205 | 22.45 | 6.28 |
| V | 1 | 1.684 | 37.588 | 55.018 | 86.827 | 791 | 12.09 | 3.45 |
| V | 1 | 1.691 | 37.809 | 54.770 | 86.647 | 774 | 11.91 | 3.38 |
| V | 1 | 1.694 | 37.255 | 54.419 | 86.412 | 752 | 11.65 | 3.30 |
| V | 1 | 1.689 | 37.702 | 54.871 | 86.723 | 781 | 11.98 | 3.41 |
| Cr | 1 | 1.685 | 37.673 | 54.395 | 86.364 | 762 | 11.40 | 3.21 |
| Cr | 1 | 1.680 | 37.814 | 54.815 | 86.670 | 792 | 11.71 | 3.33 |
| Ge | 1 | 1.705 | 28.714 | 48.195 | 82.693 | 613 | 4.95 | 1.35 |
| Ge | 1 | 1.703 | 28.717 | 48.194 | 82.698 | 613 | 4.95 | 1.35 |

### Ordering F3-3

The phonons are the learned potential's, from a supercell of 2880 atoms and a mesh of 12×6×6 wave vectors. Distances are those of its static structure, with no thermal expansion.

#### Near contacts

Each row is a set of contacts that symmetry makes equal, in the first shell of its two elements. Two elements are listed if their shortest distance is within 1.25 times the larger of their nearest-neighbour distances. A shell ends at the widest gap in their distances that begins within 1.35 times the shortest. σ² is in Å². The last column is the share of the two atoms' separate motion at 300 K that their moving together removes.

| Pair | Length (Å) | In the primitive cell | σ² at 20 K | σ² at 100 K | σ² at 200 K | σ² at 300 K | σ² at 450 K | σ² at 600 K | Correlation |
| --- | --- | --- | --- | --- | --- | --- | --- | --- | --- |
| F–F | 1.412 | 1 | 0.0019 | 0.0019 | 0.0019 | 0.0019 | 0.0021 | 0.0023 | 99% |
| V–F | 1.682 | 2 | 0.0015 | 0.0015 | 0.0015 | 0.0016 | 0.0018 | 0.0020 | 96% |
| V–F | 1.687 | 2 | 0.0015 | 0.0015 | 0.0015 | 0.0016 | 0.0018 | 0.0021 | 97% |
| V–F | 1.693 | 2 | 0.0016 | 0.0016 | 0.0016 | 0.0016 | 0.0019 | 0.0022 | 97% |
| V–F | 1.700 | 2 | 0.0016 | 0.0016 | 0.0016 | 0.0017 | 0.0019 | 0.0022 | 96% |
| V–F | 1.705 | 1 | 0.0016 | 0.0016 | 0.0016 | 0.0017 | 0.0019 | 0.0022 | 97% |
| V–F | 1.710 | 1 | 0.0016 | 0.0016 | 0.0016 | 0.0017 | 0.0019 | 0.0022 | 98% |
| V–F | 1.711 | 1 | 0.0016 | 0.0016 | 0.0016 | 0.0017 | 0.0019 | 0.0023 | 97% |
| V–F | 1.712 | 1 | 0.0016 | 0.0016 | 0.0016 | 0.0017 | 0.0019 | 0.0023 | 96% |
| V–F | 1.715 | 1 | 0.0016 | 0.0016 | 0.0016 | 0.0017 | 0.0020 | 0.0023 | 98% |
| V–F | 1.718 | 1 | 0.0016 | 0.0016 | 0.0017 | 0.0017 | 0.0020 | 0.0023 | 96% |
| V–F | 1.726 | 1 | 0.0017 | 0.0017 | 0.0017 | 0.0018 | 0.0021 | 0.0024 | 96% |
| V–F | 1.728 | 1 | 0.0017 | 0.0017 | 0.0017 | 0.0018 | 0.0021 | 0.0024 | 98% |
| V–F | 1.957 | 2 | 0.0031 | 0.0033 | 0.0040 | 0.0051 | 0.0069 | 0.0088 | 89% |
| V–F | 1.982 | 2 | 0.0033 | 0.0035 | 0.0044 | 0.0056 | 0.0077 | 0.0099 | 90% |
| V–F | 2.014 | 2 | 0.0032 | 0.0034 | 0.0043 | 0.0054 | 0.0074 | 0.0095 | 93% |
| V–F | 2.029 | 2 | 0.0032 | 0.0035 | 0.0043 | 0.0055 | 0.0075 | 0.0097 | 89% |
| Cr–F | 1.681 | 1 | 0.0016 | 0.0016 | 0.0016 | 0.0017 | 0.0019 | 0.0022 | 96% |
| Cr–F | 1.682 | 1 | 0.0016 | 0.0016 | 0.0016 | 0.0017 | 0.0019 | 0.0022 | 99% |
| Cr–F | 1.689 | 1 | 0.0016 | 0.0016 | 0.0016 | 0.0017 | 0.0020 | 0.0023 | 100% |
| Cr–F | 1.692 | 1 | 0.0016 | 0.0016 | 0.0016 | 0.0017 | 0.0020 | 0.0023 | 96% |
| Cr–F | 1.693 | 2 | 0.0016 | 0.0016 | 0.0016 | 0.0017 | 0.0019 | 0.0022 | 97% |
| Cr–F | 1.699 | 2 | 0.0016 | 0.0016 | 0.0016 | 0.0017 | 0.0019 | 0.0022 | 95% |
| Cr–F | 1.975 | 2 | 0.0028 | 0.0029 | 0.0035 | 0.0042 | 0.0057 | 0.0072 | 88% |
| Cr–F | 2.003 | 2 | 0.0029 | 0.0031 | 0.0038 | 0.0048 | 0.0065 | 0.0084 | 93% |
| Ge–F | 1.704 | 1 | 0.0015 | 0.0015 | 0.0016 | 0.0017 | 0.0019 | 0.0022 | 96% |
| Ge–F | 1.706 | 1 | 0.0016 | 0.0016 | 0.0016 | 0.0017 | 0.0019 | 0.0023 | 98% |
| Ge–F | 1.710 | 1 | 0.0016 | 0.0016 | 0.0016 | 0.0017 | 0.0020 | 0.0023 | 96% |
| Ge–F | 1.711 | 1 | 0.0016 | 0.0016 | 0.0016 | 0.0017 | 0.0020 | 0.0023 | 98% |
| Ge–F | 1.831 | 2 | 0.0022 | 0.0023 | 0.0025 | 0.0029 | 0.0037 | 0.0047 | 92% |
| Ge–F | 1.844 | 2 | 0.0024 | 0.0024 | 0.0027 | 0.0032 | 0.0041 | 0.0052 | 91% |
| Ge–F | 1.847 | 2 | 0.0023 | 0.0024 | 0.0027 | 0.0031 | 0.0041 | 0.0051 | 91% |
| Ge–F | 1.858 | 2 | 0.0025 | 0.0025 | 0.0029 | 0.0035 | 0.0045 | 0.0057 | 90% |

Where a shell is narrow, a measurement sees its thermal σ² and the static variance of its lengths added together. By kind, and split at any gap of over 0.2 Å, these are:

| Pair | Contacts in the primitive cell | Mean length (Å) | Static variance (Å²) | Thermal σ² at 20 K (Å²) | At 300 K | Range of lengths (Å) | Range of σ² at 300 K |
| --- | --- | --- | --- | --- | --- | --- | --- |
| F–F | 1 | 1.412 | 0.0000 | 0.0019 | 0.0019 | 1.412 to 1.412 | 0.0019 to 0.0019 |
| V–F from 1.68 Å | 16 | 1.703 | 0.0002 | 0.0016 | 0.0017 | 1.682 to 1.728 | 0.0016 to 0.0018 |
| V–F from 1.96 Å | 8 | 1.995 | 0.0008 | 0.0032 | 0.0054 | 1.957 to 2.029 | 0.0051 to 0.0056 |
| Cr–F from 1.68 Å | 8 | 1.691 | 0.0000 | 0.0016 | 0.0017 | 1.681 to 1.699 | 0.0017 to 0.0017 |
| Cr–F from 1.98 Å | 4 | 1.989 | 0.0002 | 0.0029 | 0.0045 | 1.975 to 2.003 | 0.0042 to 0.0048 |
| Ge–F | 12 | 1.799 | 0.0043 | 0.0021 | 0.0027 | 1.704 to 1.858 | 0.0017 to 0.0035 |

#### Pair distribution

Every pair within 13.5 Å adds a Gaussian of variance σ² at its distance. With ρᵢⱼ(r) the pairs of two elements per Å and per atom, each counted from both of its atoms, ρ the atoms per Å³ and w an element's weight, G(r) = Σ wᵢ·wⱼ·ρᵢⱼ(r)/(⟨w⟩²·r) − 4πr·ρ. Here ρ = 1/14.315. For X-rays w is taken as the atomic number, and for neutrons it is the natural element's scattering length in pymatgen's table. That length is negative for V, whose pairs with the other elements give negative peaks. At 300 K, in 1/Å²:

| r (Å) | X-rays | neutrons |
| --- | --- | --- |
| 1.20 | −1.05 | −1.05 |
| 1.30 | −1.13 | −1.12 |
| 1.40 | −1.07 | −0.91 |
| 1.50 | −1.29 | −1.27 |
| 1.60 | −0.72 | −1.22 |
| 1.70 | 8.85 | 1.35 |
| 1.80 | 1.18 | 0.25 |
| 1.90 | 0.93 | −0.19 |
| 2.00 | 0.33 | −1.37 |
| 2.10 | −1.12 | −1.72 |
| 2.20 | −1.79 | −1.73 |
| 2.30 | −1.46 | −0.88 |
| 2.40 | −0.10 | 1.98 |
| 2.50 | 1.43 | 5.19 |
| 2.60 | 0.93 | 4.25 |
| 2.70 | −0.38 | 1.67 |
| 2.80 | −0.95 | 0.59 |
| 2.90 | −1.21 | 0.13 |
| 3.00 | −1.41 | −0.32 |
| 3.10 | −1.44 | −0.68 |
| 3.20 | −1.18 | −0.84 |
| 3.30 | −0.73 | −0.66 |
| 3.40 | −0.52 | −0.69 |
| 3.50 | 0.19 | −1.12 |
| 3.60 | 2.05 | −0.47 |
| 3.70 | 1.54 | 0.08 |
| 3.80 | −0.01 | −0.70 |
| 3.90 | −0.67 | −1.13 |
| 4.00 | −0.77 | −1.19 |
| 4.10 | −0.30 | −0.88 |
| 4.20 | 0.59 | −0.24 |
| 4.30 | 1.11 | 0.28 |
| 4.40 | 1.21 | 0.74 |
| 4.50 | 1.05 | 1.20 |
| 4.60 | 0.54 | 1.34 |
| 4.70 | 0.06 | 1.15 |
| 4.80 | −0.28 | 0.80 |
| 4.90 | −0.63 | 0.41 |
| 5.00 | −0.92 | 0.10 |
| 5.10 | −0.75 | 0.09 |
| 5.20 | 0.21 | 0.43 |
| 5.30 | 1.30 | 0.58 |
| 5.40 | 1.54 | 0.30 |
| 5.50 | 1.00 | −0.18 |
| 5.60 | 0.49 | −0.58 |
| 5.70 | 0.09 | −0.83 |
| 5.80 | −0.23 | −0.87 |
| 5.90 | −0.41 | −0.69 |
| 6.00 | −0.52 | −0.37 |
| 6.10 | −0.74 | −0.21 |
| 6.20 | −1.07 | −0.39 |
| 6.30 | −1.30 | −0.67 |
| 6.40 | −1.28 | −0.82 |
| 6.50 | −1.03 | −0.81 |
| 6.60 | −0.61 | −0.62 |
| 6.70 | −0.07 | −0.15 |
| 6.80 | 0.42 | 0.53 |
| 6.90 | 0.61 | 1.11 |
| 7.00 | 0.53 | 1.38 |
| 7.10 | 0.38 | 1.30 |
| 7.20 | 0.19 | 0.94 |
| 7.30 | −0.12 | 0.47 |
| 7.40 | −0.33 | 0.06 |
| 7.50 | −0.17 | −0.23 |
| 7.60 | 0.23 | −0.38 |
| 7.70 | 0.50 | −0.47 |
| 7.80 | 0.46 | −0.54 |
| 7.90 | 0.20 | −0.57 |
| 8.00 | −0.07 | −0.51 |

#### Kinetic energies and isotopes

An atom's kinetic energy K is half of its share of every mode's energy, and its mean force constant is its mass times its mean square angular frequency. K exceeds the classical 3kT/2 by an amount that, when hot, goes as the force constant over the mass, so among one element's sites the stiffest draws the heavy isotopes most. Modes too soft to count elsewhere are given their classical energy here. For a nominal isotope one unit heavier than the element's mean mass m, whether or not it has one, ln β = (K/kT − 3/2)/(m + 1), to first order in the mass. For the first site below at 300 K that is (49.793/25.852 − 1.5)/(19.00 + 1) = 21.30×10⁻³. Between two phases at equilibrium the difference of their 1000 ln β is the vibrational part of the fractionation, per thousand. In the heaviest elements the nucleus's size matters more.

| Element | Atoms | Nearest neighbour (Å) | K at 20 K (meV) | K at 300 K | K at 600 K | Force constant (N/m) | 1000 ln β at 300 K | At 600 K |
| --- | --- | --- | --- | --- | --- | --- | --- | --- |
| F | 1 | 1.718 | 30.483 | 49.793 | 83.682 | 193 | 21.30 | 5.92 |
| F | 2 | 1.847 | 32.877 | 49.232 | 83.116 | 171 | 20.22 | 5.38 |
| F | 2 | 1.700 | 31.262 | 50.363 | 84.030 | 204 | 22.41 | 6.26 |
| F | 1 | 1.710 | 32.872 | 50.528 | 84.039 | 203 | 22.73 | 6.27 |
| F | 1 | 1.711 | 33.882 | 50.869 | 84.213 | 208 | 23.39 | 6.44 |
| F | 1 | 1.711 | 31.616 | 50.256 | 83.950 | 201 | 22.20 | 6.18 |
| F | 2 | 1.687 | 31.533 | 50.718 | 84.275 | 212 | 23.09 | 6.50 |
| F | 2 | 1.831 | 32.394 | 49.119 | 83.067 | 170 | 20.00 | 5.33 |
| F | 1 | 1.706 | 32.472 | 50.468 | 84.019 | 203 | 22.61 | 6.25 |
| F | 1 | 1.681 | 33.094 | 50.862 | 84.280 | 211 | 23.37 | 6.50 |
| F | 1 | 1.682 | 32.029 | 50.581 | 84.132 | 207 | 22.83 | 6.36 |
| F | 2 | 1.699 | 31.313 | 50.227 | 83.934 | 201 | 22.15 | 6.17 |
| F | 2 | 1.693 | 30.257 | 50.131 | 83.912 | 200 | 21.96 | 6.15 |
| F | 1 | 1.692 | 32.944 | 50.536 | 84.068 | 204 | 22.74 | 6.30 |
| F | 2 | 1.844 | 32.015 | 48.734 | 82.837 | 163 | 19.26 | 5.11 |
| F | 1 | 1.726 | 31.761 | 50.038 | 83.772 | 195 | 21.78 | 6.01 |
| F | 2 | 1.957 | 30.016 | 47.633 | 82.220 | 143 | 17.13 | 4.51 |
| F | 1 | 1.715 | 31.248 | 50.046 | 83.825 | 197 | 21.80 | 6.06 |
| F | 1 | 1.704 | 33.518 | 50.945 | 84.290 | 211 | 23.53 | 6.51 |
| F | 1 | 1.412 | 20.117 | 47.613 | 82.833 | 172 | 17.09 | 5.10 |
| F | 1 | 1.412 | 18.305 | 47.402 | 82.726 | 168 | 16.68 | 5.00 |
| F | 2 | 1.858 | 31.821 | 48.564 | 82.737 | 159 | 18.93 | 5.01 |
| F | 1 | 1.712 | 32.603 | 50.646 | 84.156 | 208 | 22.96 | 6.38 |
| F | 1 | 1.689 | 32.196 | 50.391 | 84.002 | 202 | 22.46 | 6.23 |
| F | 1 | 1.710 | 31.019 | 50.207 | 83.938 | 201 | 22.11 | 6.17 |
| F | 2 | 1.693 | 30.590 | 50.360 | 84.063 | 206 | 22.40 | 6.29 |
| F | 1 | 1.705 | 32.657 | 50.860 | 84.302 | 212 | 23.37 | 6.52 |
| F | 1 | 1.728 | 31.246 | 49.913 | 83.708 | 193 | 21.54 | 5.95 |
| F | 2 | 1.682 | 31.600 | 50.928 | 84.420 | 217 | 23.50 | 6.64 |
| V | 1 | 1.700 | 37.245 | 54.284 | 86.323 | 744 | 11.55 | 3.26 |
| V | 1 | 1.682 | 37.799 | 55.047 | 86.850 | 793 | 12.12 | 3.46 |
| V | 1 | 1.693 | 37.223 | 54.545 | 86.508 | 762 | 11.74 | 3.33 |
| V | 1 | 1.687 | 37.721 | 54.897 | 86.742 | 783 | 12.00 | 3.42 |
| Cr | 1 | 1.682 | 37.607 | 54.780 | 86.644 | 789 | 11.68 | 3.32 |
| Cr | 1 | 1.681 | 38.024 | 54.709 | 86.578 | 782 | 11.63 | 3.29 |
| Ge | 1 | 1.706 | 28.788 | 48.212 | 82.699 | 613 | 4.96 | 1.35 |
| Ge | 1 | 1.704 | 28.772 | 48.202 | 82.698 | 613 | 4.95 | 1.35 |

### Ordering F3-1

The phonons are the learned potential's, from a supercell of 2880 atoms and a mesh of 12×6×6 wave vectors. Distances are those of its static structure, with no thermal expansion.

#### Near contacts

Each row is a set of contacts that symmetry makes equal, in the first shell of its two elements. Two elements are listed if their shortest distance is within 1.25 times the larger of their nearest-neighbour distances. A shell ends at the widest gap in their distances that begins within 1.35 times the shortest. σ² is in Å². The last column is the share of the two atoms' separate motion at 300 K that their moving together removes.

| Pair | Length (Å) | In the primitive cell | σ² at 20 K | σ² at 100 K | σ² at 200 K | σ² at 300 K | σ² at 450 K | σ² at 600 K | Correlation |
| --- | --- | --- | --- | --- | --- | --- | --- | --- | --- |
| F–F | 1.412 | 1 | 0.0019 | 0.0019 | 0.0019 | 0.0019 | 0.0021 | 0.0023 | 99% |
| V–F | 1.682 | 2 | 0.0015 | 0.0015 | 0.0015 | 0.0016 | 0.0018 | 0.0020 | 97% |
| V–F | 1.685 | 2 | 0.0015 | 0.0015 | 0.0015 | 0.0016 | 0.0018 | 0.0021 | 97% |
| V–F | 1.692 | 2 | 0.0016 | 0.0016 | 0.0016 | 0.0016 | 0.0019 | 0.0021 | 97% |
| V–F | 1.700 | 2 | 0.0016 | 0.0016 | 0.0016 | 0.0017 | 0.0019 | 0.0023 | 96% |
| V–F | 1.704 | 1 | 0.0016 | 0.0016 | 0.0016 | 0.0017 | 0.0019 | 0.0022 | 97% |
| V–F | 1.707 | 1 | 0.0016 | 0.0016 | 0.0016 | 0.0017 | 0.0019 | 0.0022 | 99% |
| V–F | 1.712 | 1 | 0.0016 | 0.0016 | 0.0016 | 0.0017 | 0.0019 | 0.0023 | 98% |
| V–F | 1.715 | 1 | 0.0016 | 0.0016 | 0.0017 | 0.0017 | 0.0020 | 0.0023 | 99% |
| V–F | 1.716 | 1 | 0.0016 | 0.0016 | 0.0016 | 0.0017 | 0.0020 | 0.0023 | 98% |
| V–F | 1.718 | 1 | 0.0016 | 0.0016 | 0.0017 | 0.0017 | 0.0020 | 0.0023 | 96% |
| V–F | 1.725 | 1 | 0.0017 | 0.0017 | 0.0017 | 0.0018 | 0.0020 | 0.0024 | 97% |
| V–F | 1.726 | 1 | 0.0017 | 0.0017 | 0.0017 | 0.0018 | 0.0020 | 0.0024 | 97% |
| V–F | 1.955 | 2 | 0.0031 | 0.0033 | 0.0040 | 0.0050 | 0.0068 | 0.0087 | 89% |
| V–F | 1.983 | 2 | 0.0033 | 0.0035 | 0.0044 | 0.0056 | 0.0077 | 0.0099 | 90% |
| V–F | 2.019 | 2 | 0.0032 | 0.0034 | 0.0043 | 0.0055 | 0.0075 | 0.0096 | 91% |
| V–F | 2.031 | 2 | 0.0033 | 0.0035 | 0.0044 | 0.0056 | 0.0076 | 0.0098 | 89% |
| Cr–F | 1.684 | 1 | 0.0016 | 0.0016 | 0.0016 | 0.0017 | 0.0019 | 0.0022 | 96% |
| Cr–F | 1.685 | 1 | 0.0016 | 0.0016 | 0.0016 | 0.0017 | 0.0019 | 0.0022 | 96% |
| Cr–F | 1.686 | 1 | 0.0016 | 0.0016 | 0.0016 | 0.0017 | 0.0019 | 0.0022 | 97% |
| Cr–F | 1.690 | 1 | 0.0016 | 0.0016 | 0.0016 | 0.0017 | 0.0020 | 0.0023 | 96% |
| Cr–F | 1.695 | 2 | 0.0016 | 0.0016 | 0.0016 | 0.0017 | 0.0019 | 0.0022 | 98% |
| Cr–F | 1.697 | 2 | 0.0016 | 0.0016 | 0.0016 | 0.0017 | 0.0019 | 0.0022 | 95% |
| Cr–F | 1.979 | 2 | 0.0028 | 0.0030 | 0.0035 | 0.0043 | 0.0058 | 0.0073 | 88% |
| Cr–F | 2.000 | 2 | 0.0030 | 0.0032 | 0.0038 | 0.0048 | 0.0064 | 0.0082 | 93% |
| Ge–F | 1.704 | 1 | 0.0015 | 0.0015 | 0.0016 | 0.0016 | 0.0019 | 0.0022 | 96% |
| Ge–F | 1.706 | 1 | 0.0016 | 0.0016 | 0.0016 | 0.0017 | 0.0019 | 0.0023 | 98% |
| Ge–F | 1.711 | 1 | 0.0016 | 0.0016 | 0.0016 | 0.0017 | 0.0020 | 0.0023 | 96% |
| Ge–F | 1.711 | 1 | 0.0016 | 0.0016 | 0.0016 | 0.0017 | 0.0020 | 0.0023 | 98% |
| Ge–F | 1.842 | 2 | 0.0023 | 0.0024 | 0.0026 | 0.0031 | 0.0039 | 0.0049 | 92% |
| Ge–F | 1.844 | 2 | 0.0023 | 0.0024 | 0.0026 | 0.0031 | 0.0040 | 0.0050 | 91% |
| Ge–F | 1.845 | 2 | 0.0024 | 0.0024 | 0.0027 | 0.0032 | 0.0042 | 0.0052 | 91% |
| Ge–F | 1.846 | 2 | 0.0024 | 0.0024 | 0.0027 | 0.0032 | 0.0042 | 0.0053 | 91% |

Where a shell is narrow, a measurement sees its thermal σ² and the static variance of its lengths added together. By kind, and split at any gap of over 0.2 Å, these are:

| Pair | Contacts in the primitive cell | Mean length (Å) | Static variance (Å²) | Thermal σ² at 20 K (Å²) | At 300 K | Range of lengths (Å) | Range of σ² at 300 K |
| --- | --- | --- | --- | --- | --- | --- | --- |
| F–F | 1 | 1.412 | 0.0000 | 0.0019 | 0.0019 | 1.412 to 1.412 | 0.0019 to 0.0019 |
| V–F from 1.68 Å | 16 | 1.703 | 0.0002 | 0.0016 | 0.0017 | 1.682 to 1.726 | 0.0016 to 0.0018 |
| V–F from 1.96 Å | 8 | 1.997 | 0.0009 | 0.0032 | 0.0054 | 1.955 to 2.031 | 0.0050 to 0.0056 |
| Cr–F from 1.68 Å | 8 | 1.691 | 0.0000 | 0.0016 | 0.0017 | 1.684 to 1.697 | 0.0017 to 0.0017 |
| Cr–F from 1.98 Å | 4 | 1.990 | 0.0001 | 0.0029 | 0.0045 | 1.979 to 2.000 | 0.0043 to 0.0048 |
| Ge–F | 12 | 1.799 | 0.0041 | 0.0021 | 0.0027 | 1.704 to 1.846 | 0.0016 to 0.0032 |

#### Pair distribution

Every pair within 13.5 Å adds a Gaussian of variance σ² at its distance. With ρᵢⱼ(r) the pairs of two elements per Å and per atom, each counted from both of its atoms, ρ the atoms per Å³ and w an element's weight, G(r) = Σ wᵢ·wⱼ·ρᵢⱼ(r)/(⟨w⟩²·r) − 4πr·ρ. Here ρ = 1/14.313. For X-rays w is taken as the atomic number, and for neutrons it is the natural element's scattering length in pymatgen's table. That length is negative for V, whose pairs with the other elements give negative peaks. At 300 K, in 1/Å²:

| r (Å) | X-rays | neutrons |
| --- | --- | --- |
| 1.20 | −1.05 | −1.05 |
| 1.30 | −1.13 | −1.13 |
| 1.40 | −1.07 | −0.91 |
| 1.50 | −1.30 | −1.27 |
| 1.60 | −0.72 | −1.23 |
| 1.70 | 8.84 | 1.35 |
| 1.80 | 1.19 | 0.25 |
| 1.90 | 0.90 | −0.20 |
| 2.00 | 0.31 | −1.38 |
| 2.10 | −1.10 | −1.73 |
| 2.20 | −1.79 | −1.74 |
| 2.30 | −1.46 | −0.89 |
| 2.40 | −0.10 | 1.97 |
| 2.50 | 1.42 | 5.16 |
| 2.60 | 0.91 | 4.22 |
| 2.70 | −0.39 | 1.65 |
| 2.80 | −0.96 | 0.57 |
| 2.90 | −1.22 | 0.11 |
| 3.00 | −1.42 | −0.31 |
| 3.10 | −1.44 | −0.66 |
| 3.20 | −1.19 | −0.80 |
| 3.30 | −0.75 | −0.60 |
| 3.40 | −0.52 | −0.63 |
| 3.50 | 0.25 | −0.99 |
| 3.60 | 1.89 | −0.39 |
| 3.70 | 1.54 | 0.05 |
| 3.80 | 0.10 | −0.72 |
| 3.90 | −0.62 | −1.16 |
| 4.00 | −0.74 | −1.25 |
| 4.10 | −0.27 | −0.94 |
| 4.20 | 0.62 | −0.26 |
| 4.30 | 1.11 | 0.29 |
| 4.40 | 1.19 | 0.75 |
| 4.50 | 1.02 | 1.21 |
| 4.60 | 0.51 | 1.33 |
| 4.70 | 0.03 | 1.13 |
| 4.80 | −0.28 | 0.77 |
| 4.90 | −0.61 | 0.39 |
| 5.00 | −0.90 | 0.11 |
| 5.10 | −0.73 | 0.12 |
| 5.20 | 0.20 | 0.46 |
| 5.30 | 1.30 | 0.62 |
| 5.40 | 1.57 | 0.33 |
| 5.50 | 1.05 | −0.18 |
| 5.60 | 0.52 | −0.60 |
| 5.70 | 0.09 | −0.84 |
| 5.80 | −0.26 | −0.88 |
| 5.90 | −0.45 | −0.69 |
| 6.00 | −0.56 | −0.38 |
| 6.10 | −0.78 | −0.24 |
| 6.20 | −1.11 | −0.44 |
| 6.30 | −1.33 | −0.73 |
| 6.40 | −1.29 | −0.89 |
| 6.50 | −1.03 | −0.90 |
| 6.60 | −0.60 | −0.71 |
| 6.70 | −0.07 | −0.22 |
| 6.80 | 0.40 | 0.47 |
| 6.90 | 0.58 | 1.07 |
| 7.00 | 0.51 | 1.37 |
| 7.10 | 0.37 | 1.30 |
| 7.20 | 0.19 | 0.95 |
| 7.30 | −0.11 | 0.50 |
| 7.40 | −0.30 | 0.10 |
| 7.50 | −0.12 | −0.16 |
| 7.60 | 0.28 | −0.31 |
| 7.70 | 0.52 | −0.40 |
| 7.80 | 0.44 | −0.49 |
| 7.90 | 0.15 | −0.54 |
| 8.00 | −0.14 | −0.51 |

#### Kinetic energies and isotopes

An atom's kinetic energy K is half of its share of every mode's energy, and its mean force constant is its mass times its mean square angular frequency. K exceeds the classical 3kT/2 by an amount that, when hot, goes as the force constant over the mass, so among one element's sites the stiffest draws the heavy isotopes most. Modes too soft to count elsewhere are given their classical energy here. For a nominal isotope one unit heavier than the element's mean mass m, whether or not it has one, ln β = (K/kT − 3/2)/(m + 1), to first order in the mass. For the first site below at 300 K that is (49.801/25.852 − 1.5)/(19.00 + 1) = 21.32×10⁻³. Between two phases at equilibrium the difference of their 1000 ln β is the vibrational part of the fractionation, per thousand. In the heaviest elements the nucleus's size matters more.

| Element | Atoms | Nearest neighbour (Å) | K at 20 K (meV) | K at 300 K | K at 600 K | Force constant (N/m) | 1000 ln β at 300 K | At 600 K |
| --- | --- | --- | --- | --- | --- | --- | --- | --- |
| F | 1 | 1.718 | 30.513 | 49.801 | 83.686 | 193 | 21.32 | 5.93 |
| F | 2 | 1.844 | 32.826 | 49.221 | 83.112 | 171 | 20.20 | 5.37 |
| F | 2 | 1.700 | 31.281 | 50.360 | 84.027 | 204 | 22.40 | 6.26 |
| F | 1 | 1.711 | 32.831 | 50.488 | 84.013 | 202 | 22.65 | 6.24 |
| F | 1 | 1.711 | 33.734 | 50.816 | 84.187 | 208 | 23.28 | 6.41 |
| F | 1 | 1.686 | 32.116 | 50.397 | 84.018 | 203 | 22.47 | 6.25 |
| F | 2 | 1.695 | 31.082 | 50.229 | 83.948 | 201 | 22.15 | 6.18 |
| F | 2 | 1.846 | 31.610 | 48.631 | 82.790 | 161 | 19.06 | 5.06 |
| F | 1 | 1.706 | 32.554 | 50.504 | 84.039 | 203 | 22.68 | 6.27 |
| F | 1 | 1.684 | 33.011 | 50.782 | 84.228 | 210 | 23.22 | 6.45 |
| F | 1 | 1.707 | 31.441 | 50.418 | 84.053 | 205 | 22.52 | 6.28 |
| F | 2 | 1.697 | 31.316 | 50.273 | 83.966 | 202 | 22.23 | 6.20 |
| F | 2 | 1.685 | 30.767 | 50.642 | 84.253 | 212 | 22.95 | 6.48 |
| F | 1 | 1.690 | 32.963 | 50.561 | 84.084 | 205 | 22.79 | 6.31 |
| F | 2 | 1.845 | 31.966 | 48.707 | 82.821 | 162 | 19.20 | 5.09 |
| F | 1 | 1.725 | 31.840 | 50.091 | 83.804 | 196 | 21.88 | 6.04 |
| F | 2 | 1.955 | 30.069 | 47.656 | 82.233 | 144 | 17.17 | 4.52 |
| F | 1 | 1.716 | 31.222 | 50.040 | 83.821 | 197 | 21.78 | 6.06 |
| F | 1 | 1.704 | 33.511 | 50.955 | 84.297 | 211 | 23.55 | 6.52 |
| F | 1 | 1.412 | 20.090 | 47.611 | 82.832 | 172 | 17.09 | 5.10 |
| F | 1 | 1.412 | 18.245 | 47.395 | 82.722 | 168 | 16.67 | 5.00 |
| F | 2 | 1.842 | 32.589 | 49.053 | 83.013 | 168 | 19.87 | 5.28 |
| F | 1 | 1.685 | 33.194 | 50.868 | 84.276 | 211 | 23.39 | 6.50 |
| F | 1 | 1.715 | 31.586 | 50.159 | 83.878 | 199 | 22.01 | 6.11 |
| F | 1 | 1.712 | 30.947 | 50.151 | 83.902 | 200 | 22.00 | 6.14 |
| F | 2 | 1.692 | 30.671 | 50.403 | 84.090 | 206 | 22.49 | 6.32 |
| F | 1 | 1.704 | 32.642 | 50.867 | 84.308 | 213 | 23.38 | 6.53 |
| F | 1 | 1.726 | 31.333 | 49.959 | 83.735 | 194 | 21.63 | 5.98 |
| F | 2 | 1.682 | 31.576 | 50.938 | 84.428 | 218 | 23.52 | 6.65 |
| V | 1 | 1.685 | 37.632 | 55.011 | 86.819 | 790 | 12.09 | 3.45 |
| V | 1 | 1.700 | 37.284 | 54.304 | 86.335 | 745 | 11.56 | 3.27 |
| V | 1 | 1.682 | 37.799 | 55.058 | 86.858 | 794 | 12.12 | 3.46 |
| V | 1 | 1.692 | 37.237 | 54.562 | 86.520 | 763 | 11.75 | 3.34 |
| Cr | 1 | 1.684 | 37.981 | 54.702 | 86.576 | 782 | 11.62 | 3.29 |
| Cr | 1 | 1.685 | 37.772 | 54.729 | 86.606 | 786 | 11.64 | 3.30 |
| Ge | 1 | 1.706 | 28.811 | 48.215 | 82.700 | 613 | 4.96 | 1.35 |
| Ge | 1 | 1.704 | 28.811 | 48.217 | 82.705 | 614 | 4.96 | 1.35 |

### Limits

As a test, six supercells were drawn from the harmonic phonons' own distribution of displacements, with zero-point motion. This is the rms force that the harmonic constants miss in them, as a share of the whole, at the first of 100, 300 and 600 K where it passes 40%. The test's supercell is smaller than the phonons', and has harmonic constants of its own. A large share need not shift an element's mean frequency much.

| T (K) | All atoms of ordering F3-8 | F | V | Cr | Ge |
| --- | --- | --- | --- | --- | --- |
| 300 | 51% | 60% | 32% | 30% | 28% |

| T (K) | All atoms of ordering F3-3 | F | V | Cr | Ge |
| --- | --- | --- | --- | --- | --- |
| 300 | 48% | 57% | 30% | 32% | 29% |

| T (K) | All atoms of ordering F3-1 | F | V | Cr | Ge |
| --- | --- | --- | --- | --- | --- |
| 300 | 60% | 69% | 35% | 28% | 52% |

The motion is harmonic, so the peaks are symmetric. These values have no error bar of their own. With the force constants interpolated between the supercell's own wave vectors, ordering F3-8 has imaginary modes down to 0.23i THz, which are left out of any sum that meets them. At q = (0, −1/2, −1/2) in the conventional cell's reciprocal axes, interpolation gives 0.17i THz, and a supercell that holds that wave vector gives 0.19i THz. So the potential has a weak instability there, and values that hang on the lowest modes are unsure. The potential has no spins, so magnetic order, its heat capacity and its coupling to the lattice are left out. With the force constants interpolated between the supercell's own wave vectors, ordering F3-3 has imaginary modes down to 0.40i THz, which are left out of any sum that meets them. At q = (0, 1/2, 1/2) in the conventional cell's reciprocal axes, interpolation gives 0.39i THz, and a supercell that holds that wave vector gives 0.23i THz. So the potential has a weak instability there, and values that hang on the lowest modes are unsure. With the force constants interpolated between the supercell's own wave vectors, ordering F3-1 has imaginary modes down to 0.42i THz, which are left out of any sum that meets them. At q = (0, 1/2, 1/2) in the conventional cell's reciprocal axes, interpolation gives 0.42i THz, and a supercell that holds that wave vector gives 0.24i THz. So the potential has a weak instability there, and values that hang on the lowest modes are unsure. In ordering F3-8 51% of the rms force at 300 K isn't harmonic, so its values at that temperature and above are rough. In ordering F3-3 48% of the rms force at 300 K isn't harmonic, so its values at that temperature and above are rough. In ordering F3-1 60% of the rms force at 300 K isn't harmonic, so its values at that temperature and above are rough. No separate long-range electric term is added to the phonons, so the splitting of longitudinal from transverse optical modes is missing at Γ and rough near it.
